# Simulated properties of Se4Si3Cl4, polymorph S2

The nominal charges in Se4Si3Cl4 are Se +4, Si -4 and Cl -1. A structure search gave the polymorphs and their orderings their names. “The learned potential” is the interatomic potential of that search. Our DFT code, like VASP, is a plane-wave DFT code. These logs supplement a report on the compound, whose other calculations supply the inputs that aren't derived here.

S2, an ordered state, as relaxed in r²SCAN+rVV10 with no U, in fractional coordinates:
P1; a 6.201, b 7.990, c 12.495, α 89.9, β 81.5, γ 89.9
Si 0.672 0.404 0.443
Si 0.172 0.175 0.445
Si 0.785 0.397 0.946
Si 0.099 0.897 0.072
Si 0.463 0.675 0.576
Si 0.962 0.904 0.579
Se 0.551 0.659 0.393
Se 0.048 0.922 0.395
Se 0.584 0.421 0.626
Se 0.085 0.158 0.629
Se 0.600 0.904 0.650
Se 0.102 0.672 0.649
Se 0.034 0.406 0.372
Se 0.533 0.173 0.372
Cl 0.160 0.895 0.909
Cl 0.654 0.191 0.887
Cl 0.230 0.690 0.131
Cl 0.112 0.395 0.899
Cl 0.655 0.606 0.890
Cl 0.773 0.897 0.121
Cl 0.232 0.104 0.128
Cl 0.720 0.393 0.110
Si has 4 Se/Cl at 2.02–2.29 Å.
By those neighbours, the Si polyhedra share corners and edges with one another and form isolated groups and sheets. All the bonds between cations and anions together form isolated groups and sheets.

A calculation below may use another cell or other axes, or relax the structure again.

## Charges and bonding of Se4Si3Cl4 in polymorph S2

It is one ordered structure, in space group P1.

Bader's analysis divides space at the surfaces across which the electron density has no gradient, so that each nucleus has a basin. The basins were found in the density of all electrons, rebuilt from the projector-augmented waves, with the weights of Yu and Trinkle in critic2. The smooth valence density was then added up in them, since a grid can't resolve the cusps at the nuclei.

The cell has 22 atoms, and these vectors in Å, which fix the axes x, y and z and all fractional coordinates: a₁ = (6.2014, -0.0002, -0.0201); a₂ = (0.0080, 7.9900, 0.0043); a₃ = (1.8952, 0.0126, 12.3506). The density is that of r²SCAN+rVV10 in VASP at 600 eV, on a 4×3×2 mesh of k-points, and is tabulated on a grid of 90×120×180 points.

```
       N       E                     dE             d eps       ncg     rms          rms(c)
DAV:   1    -0.232221883287E+03   -0.23222E+03   -0.35226E+00  2552   0.809E+00    0.466E+00
DAV:   2    -0.232161132498E+03    0.60751E-01   -0.21374E-01  2752   0.157E+00    0.311E+00
DAV:   3    -0.232162464859E+03   -0.13324E-02   -0.12708E-01  2736   0.974E-01    0.393E-01
DAV:   4    -0.232158231682E+03    0.42332E-02   -0.22821E-02  2768   0.451E-01    0.172E-01
DAV:   5    -0.232158105558E+03    0.12612E-03   -0.23523E-03  2976   0.130E-01    0.101E-01
DAV:   6    -0.232157957253E+03    0.14830E-03   -0.15914E-04  3136   0.522E-02    0.478E-02
DAV:   7    -0.232157859363E+03    0.97891E-04   -0.10688E-04  3080   0.468E-02    0.116E-02
DAV:   8    -0.232157838235E+03    0.21127E-04   -0.10608E-04  2880   0.338E-02    0.896E-03
DAV:   9    -0.232157831739E+03    0.64962E-05   -0.20293E-05  2552   0.191E-02
   1 F= -.23215783E+03 E0= -.23215783E+03  d E =-.547676E-14
```

This is critic2's table, with the atoms in order of atomic number. Volumes are in bohr³, each of 0.14818 Å³. The last column has the valence electrons in each basin, and the columns cp, ncp and mult, which label the sites, aren't used. Nor are Pop and Lap, the sums of the whole density and its Laplacian, which the cusps spoil.

```
* Integrated atomic properties
# Integrable properties 1 to 4
# Id   cp   ncp   Name  Z   mult     Volume            Pop             Lap          electrons
  1    1    1      Si   14  --   5.98627047E+01  1.15660950E+01 -2.93662517E-02  1.89331059E+00
  2    2    2      Si   14  --   5.95715160E+01  1.18854124E+01 -3.39273302E-01  1.89533707E+00
  3    3    3      Si   14  --   3.18139183E+01  1.07743844E+01 -5.46742118E-02  1.09537110E+00
  4    4    4      Si   14  --   3.15314614E+01  1.11627452E+01  9.67008986E-02  1.09493606E+00
  5    5    5      Si   14  --   6.03529282E+01  1.17930625E+01 -1.48318960E-01  1.89535945E+00
  6    6    6      Si   14  --   6.03741153E+01  1.16109577E+01 -7.96891433E-02  1.89145246E+00
  7    7    7      Cl   17  --   2.37372512E+02  1.71271886E+01  1.32561520E-01  7.73365744E+00
  8    8    8      Cl   17  --   2.32884788E+02  1.80336550E+01  2.78564670E-01  7.73204305E+00
  9    9    9      Cl   17  --   2.35697172E+02  1.73080111E+01 -4.88679018E-02  7.73155648E+00
  10   10   10     Cl   17  --   2.31630242E+02  1.77921308E+01  6.98046597E-02  7.73187857E+00
  11   11   11     Cl   17  --   2.27672483E+02  1.77666350E+01 -1.60602975E-01  7.73230471E+00
  12   12   12     Cl   17  --   2.33083569E+02  1.73749299E+01 -7.26743388E-02  7.73119656E+00
  13   13   13     Cl   17  --   2.27369806E+02  1.76656573E+01 -2.76686219E-01  7.73343105E+00
  14   14   14     Cl   17  --   2.38098262E+02  1.80666429E+01 -1.69822608E-01  7.73318888E+00
  15   15   15     Se   34  --   2.51260707E+02  3.36671993E+01 -2.42865997E-01  7.04340874E+00
  16   16   16     Se   34  --   2.37148531E+02  3.36578608E+01  1.17226664E-01  7.05103428E+00
  17   17   17     Se   34  --   2.40171916E+02  3.34855418E+01  1.59898759E-02  7.04784926E+00
  18   18   18     Se   34  --   2.46609783E+02  3.55982328E+01  9.12411490E-02  7.04332671E+00
  19   19   19     Se   34  --   2.49888842E+02  3.44220945E+01  3.62221935E-02  7.05011863E+00
  20   20   20     Se   34  --   2.41936186E+02  3.45207707E+01  1.84934344E-01  7.04580809E+00
  21   21   21     Se   34  --   2.51858004E+02  3.65399454E+01  8.73533844E-02  7.04815387E+00
  22   22   22     Se   34  --   2.45556261E+02  3.80823091E+01  5.12242549E-01  7.04527649E+00
------------------------------------------------------------------------------------------------
  Sum                            4.13174571E+03  4.89901462E+02  9.85211912E-13  1.28000000E+02
```

critic2 took 6.5 s, reading the grids included, with 16 threads (AMD EPYC).

The basins hold 128.000 of the cell's 128 valence electrons, and fill 612.26 of its 612.26 Å³. An atom's charge is the valence count that the calculation gives it, less the electrons N in its basin. Its radius is that of a sphere of the basin's volume.

| Site | Atoms | Fractional position | Valence | N | Charge (e) | Volume (Å³) | Radius (Å) |
| --- | --- | --- | --- | --- | --- | --- | --- |
| Si1 | 1 | 0.672 0.404 0.443 | 4 | 1.893 | +2.107 | 8.87 | 1.28 |
| Si2 | 1 | 0.172 0.175 0.445 | 4 | 1.895 | +2.105 | 8.83 | 1.28 |
| Si3 | 1 | 0.785 0.397 0.946 | 4 | 1.095 | +2.905 | 4.71 | 1.04 |
| Si4 | 1 | 0.099 0.897 0.072 | 4 | 1.095 | +2.905 | 4.67 | 1.04 |
| Si5 | 1 | 0.463 0.675 0.576 | 4 | 1.895 | +2.105 | 8.94 | 1.29 |
| Si6 | 1 | 0.962 0.904 0.579 | 4 | 1.891 | +2.109 | 8.95 | 1.29 |
| Se1 | 1 | 0.551 0.659 0.393 | 6 | 7.043 | -1.043 | 37.23 | 2.07 |
| Se2 | 1 | 0.048 0.922 0.395 | 6 | 7.051 | -1.051 | 35.14 | 2.03 |
| Se3 | 1 | 0.584 0.421 0.626 | 6 | 7.048 | -1.048 | 35.59 | 2.04 |
| Se4 | 1 | 0.085 0.158 0.629 | 6 | 7.043 | -1.043 | 36.54 | 2.06 |
| Se5 | 1 | 0.600 0.904 0.650 | 6 | 7.050 | -1.050 | 37.03 | 2.07 |
| Se6 | 1 | 0.102 0.672 0.649 | 6 | 7.046 | -1.046 | 35.85 | 2.05 |
| Se7 | 1 | 0.034 0.406 0.372 | 6 | 7.048 | -1.048 | 37.32 | 2.07 |
| Se8 | 1 | 0.533 0.173 0.372 | 6 | 7.045 | -1.045 | 36.39 | 2.06 |
| Cl1 | 1 | 0.160 0.895 0.909 | 7 | 7.734 | -0.734 | 35.18 | 2.03 |
| Cl2 | 1 | 0.654 0.191 0.887 | 7 | 7.732 | -0.732 | 34.51 | 2.02 |
| Cl3 | 1 | 0.230 0.690 0.131 | 7 | 7.732 | -0.732 | 34.93 | 2.03 |
| Cl4 | 1 | 0.112 0.395 0.899 | 7 | 7.732 | -0.732 | 34.32 | 2.02 |
| Cl5 | 1 | 0.655 0.606 0.890 | 7 | 7.732 | -0.732 | 33.74 | 2.00 |
| Cl6 | 1 | 0.773 0.897 0.121 | 7 | 7.731 | -0.731 | 34.54 | 2.02 |
| Cl7 | 1 | 0.232 0.104 0.128 | 7 | 7.733 | -0.733 | 33.69 | 2.00 |
| Cl8 | 1 | 0.720 0.393 0.110 | 7 | 7.733 | -0.733 | 35.28 | 2.03 |

For an error bar the charges were found again in r²SCAN with lighter settings: 500 eV, a 2×2×1 mesh, a grid of 80×96×150 points and no rVV10.

```
* Integrated atomic properties
# Integrable properties 1 to 4
# Id   cp   ncp   Name  Z   mult     Volume            Pop             Lap          electrons
  1    1    1      Si   14  --   5.99223564E+01  1.15498000E+01 -8.49642599E-02  1.89834595E+00
  2    2    2      Si   14  --   5.96838480E+01  1.18532908E+01 -4.29338756E-02  1.90186699E+00
  3    3    3      Si   14  --   3.21567156E+01  1.26474445E+01  1.27568146E+00  1.10602991E+00
  4    4    4      Si   14  --   3.18862339E+01  1.24920032E+01  1.13873445E+00  1.10681777E+00
  5    5    5      Si   14  --   6.04762557E+01  1.16861253E+01  1.72429800E-02  1.90124965E+00
  6    6    6      Si   14  --   6.04965039E+01  1.24680461E+01 -4.35672635E-01  1.89768466E+00
  7    7    7      Cl   17  --   2.37049539E+02  1.80443627E+01 -1.38784585E-01  7.72861635E+00
  8    8    8      Cl   17  --   2.32667839E+02  1.73913144E+01 -4.88326304E-01  7.72857908E+00
  9    9    9      Cl   17  --   2.35512452E+02  1.70632933E+01 -6.16156637E-01  7.72792008E+00
  10   10   10     Cl   17  --   2.32067371E+02  2.26601734E+01 -6.32866629E-01  7.73017231E+00
  11   11   11     Cl   17  --   2.27482109E+02  1.71162428E+01 -2.91677773E-01  7.72876687E+00
  12   12   12     Cl   17  --   2.33599146E+02  1.88668497E+01 -4.07437668E-01  7.72961667E+00
  13   13   13     Cl   17  --   2.27160096E+02  1.74955260E+01 -1.97036602E-01  7.72983135E+00
  14   14   14     Cl   17  --   2.37747561E+02  1.69824211E+01 -1.70369949E-01  7.72906485E+00
  15   15   15     Se   34  --   2.50877099E+02  3.88529261E+01  2.27249111E-02  7.03874206E+00
  16   16   16     Se   34  --   2.36820039E+02  3.34661536E+01  5.56189452E-01  7.04629052E+00
  17   17   17     Se   34  --   2.39925967E+02  3.38171293E+01  2.11656545E-01  7.04474236E+00
  18   18   18     Se   34  --   2.46225168E+02  3.51433758E+01 -1.39107351E-01  7.03809014E+00
  19   19   19     Se   34  --   2.49985567E+02  3.36398581E+01 -1.03118760E-01  7.04976168E+00
  20   20   20     Se   34  --   2.42163560E+02  3.34322282E+01 -3.45226530E-02  7.04496997E+00
  21   21   21     Se   34  --   2.51988756E+02  3.50587515E+01  1.93236382E-01  7.04797530E+00
  22   22   22     Se   34  --   2.45851529E+02  3.34586378E+01  3.67509501E-01  7.04486482E+00
------------------------------------------------------------------------------------------------
  Sum                            4.13174571E+03  4.95185953E+02 -2.50593990E-12  1.27999999E+02
```

critic2 took 4.6 s, reading the grids included, with 16 threads (AMD EPYC).

Then they were found with those settings in the hybrid HSE06.

```
       N       E                     dE             d eps       ncg     rms          rms(c)
DAV:   1    -0.113411764400E+03   -0.11341E+03   -0.19536E+00   672   0.648E+00    0.238E+00
DAV:   2    -0.113427181766E+03   -0.15417E-01   -0.11915E-01   800   0.110E+00    0.240E+00
DAV:   3    -0.113421635155E+03    0.55466E-02   -0.67039E-03   788   0.256E-01    0.190E+00
DAV:   4    -0.113419817669E+03    0.18175E-02   -0.46838E-03   752   0.164E-01    0.145E+00
DAV:   5    -0.113419499460E+03    0.31821E-03   -0.15892E-03   704   0.976E-02    0.111E+00
DAV:   6    -0.113419392082E+03    0.10738E-03   -0.31695E-04   456   0.511E-02    0.842E-01
DAV:   7    -0.113419347077E+03    0.45005E-04   -0.14578E-04   416   0.368E-02    0.637E-01
DAV:   8    -0.113419334724E+03    0.12353E-04   -0.71016E-05   392   0.266E-02    0.481E-01
DAV:   9    -0.113419336750E+03   -0.20254E-05   -0.41845E-05   400   0.204E-02    0.361E-01
DAV:  10    -0.113419342909E+03   -0.61588E-05   -0.19053E-05   392   0.143E-02    0.271E-01
DAV:  11    -0.113419349225E+03   -0.63161E-05   -0.11173E-05   388   0.111E-02    0.203E-01
DAV:  12    -0.113419354508E+03   -0.52833E-05   -0.55363E-06   376   0.796E-03    0.152E-01
DAV:  13    -0.113419358526E+03   -0.40177E-05   -0.31558E-06   368   0.614E-03    0.114E-01
DAV:  14    -0.113419361463E+03   -0.29374E-05   -0.16738E-06   372   0.452E-03
   1 F= -.11341936E+03 E0= -.11341936E+03  d E =-.395472E-13
```

```
* Integrated atomic properties
# Integrable properties 1 to 4
# Id   cp   ncp   Name  Z   mult     Volume            Pop             Lap          electrons
  1    1    1      Si   14  --   5.99933100E+01  1.15637313E+01 -7.63968738E-02  1.91202660E+00
  2    2    2      Si   14  --   5.97350996E+01  1.18666552E+01 -6.97331140E-02  1.91497907E+00
  3    3    3      Si   14  --   3.26629029E+01  1.26698128E+01  1.26986753E+00  1.12786674E+00
  4    4    4      Si   14  --   3.23915567E+01  1.25143816E+01  1.10328442E+00  1.12866283E+00
  5    5    5      Si   14  --   6.05385314E+01  1.17001902E+01  8.52518917E-03  1.91506202E+00
  6    6    6      Si   14  --   6.05482940E+01  1.24815673E+01 -3.77759314E-01  1.91095037E+00
  7    7    7      Cl   17  --   2.36903474E+02  1.80390597E+01 -1.53095273E-01  7.72374482E+00
  8    8    8      Cl   17  --   2.32536664E+02  1.73864302E+01 -4.39371748E-01  7.72412990E+00
  9    9    9      Cl   17  --   2.35360031E+02  1.70583513E+01 -6.10554685E-01  7.72340054E+00
  10   10   10     Cl   17  --   2.31934219E+02  2.26548261E+01 -5.97000599E-01  7.72527813E+00
  11   11   11     Cl   17  --   2.27350222E+02  1.71112128E+01 -2.72428980E-01  7.72406481E+00
  12   12   12     Cl   17  --   2.33456490E+02  1.88614462E+01 -3.84050093E-01  7.72462994E+00
  13   13   13     Cl   17  --   2.27019054E+02  1.74904883E+01 -1.87165564E-01  7.72513764E+00
  14   14   14     Cl   17  --   2.37609828E+02  1.69770197E+01 -2.13752396E-01  7.72406757E+00
  15   15   15     Se   34  --   2.50855493E+02  3.88444789E+01  7.80206217E-04  7.03014479E+00
  16   16   16     Se   34  --   2.36781903E+02  3.34572627E+01  5.04139405E-01  7.03733130E+00
  17   17   17     Se   34  --   2.39874526E+02  3.38081421E+01  1.60754310E-01  7.03567794E+00
  18   18   18     Se   34  --   2.46203158E+02  3.51347317E+01 -1.17089434E-01  7.02930855E+00
  19   19   19     Se   34  --   2.49981190E+02  3.36343789E+01 -1.40409070E-01  7.04402611E+00
  20   20   20     Se   34  --   2.42160883E+02  3.34258253E+01 -1.52008671E-03  7.03837571E+00
  21   21   21     Se   34  --   2.51980824E+02  3.50530139E+01  2.08184970E-01  7.04203761E+00
  22   22   22     Se   34  --   2.45868057E+02  3.34530339E+01  3.84791207E-01  7.03909635E+00
------------------------------------------------------------------------------------------------
  Sum                            4.13174571E+03  4.95186040E+02 -3.45895534E-12  1.27999999E+02
```

The error bar is the root of the sum of the squares of the two changes in each element's mean. It covers the settings and the choice between these two functionals, and not the choice of how to divide space.

| Element | First run (e) | Lighter settings (e) | HSE06 (e) | ± |
| --- | --- | --- | --- | --- |
| Si | +2.372 | +2.365 | +2.348 | 0.018 |
| Se | -1.047 | -1.044 | -1.037 | 0.008 |
| Cl | -0.732 | -0.729 | -0.724 | 0.006 |

Hirshfeld's rule divides space otherwise. It shares the density at each point among the atoms in proportion to their free, neutral densities, and usually gives smaller charges. Here it was applied to the smooth valence density of the first run.

```
* Integrated atomic properties
# Integrable properties 1 to 4
# Id   cp   ncp   Name  Z   mult     Volume            Pop             Lap          electrons
  1    1    1      Si   14  --   1.42556125E+02  1.35131669E+01  1.82040700E+00  3.80377560E+00
  2    2    2      Si   14  --   1.40923967E+02  1.38299428E+01  1.82697445E+00  3.80335295E+00
  3    3    3      Si   14  --   1.63061513E+02  1.33747822E+01  3.35558674E+00  3.70602426E+00
  4    4    4      Si   14  --   1.63264663E+02  1.37663228E+01  3.31892779E+00  3.70874680E+00
  5    5    5      Si   14  --   1.42225294E+02  1.37361549E+01  1.81475630E+00  3.80194817E+00
  6    6    6      Si   14  --   1.43549269E+02  1.35591113E+01  1.81861103E+00  3.80294383E+00
  7    7    7      Cl   17  --   1.99356563E+02  1.64647809E+01 -8.80657005E-01  7.06859911E+00
  8    8    8      Cl   17  --   1.96807315E+02  1.73689324E+01 -9.05641722E-01  7.06470046E+00
  9    9    9      Cl   17  --   1.99907730E+02  1.66449827E+01 -8.79608608E-01  7.06588892E+00
  10   10   10     Cl   17  --   1.95387377E+02  1.71282837E+01 -8.92911663E-01  7.06539470E+00
  11   11   11     Cl   17  --   1.92405371E+02  1.70986842E+01 -9.06688687E-01  7.06169386E+00
  12   12   12     Cl   17  --   1.97063416E+02  1.67128279E+01 -8.78119112E-01  7.06643767E+00
  13   13   13     Cl   17  --   1.92140397E+02  1.69964618E+01 -9.13093513E-01  7.06161651E+00
  14   14   14     Cl   17  --   1.99551792E+02  1.74042629E+01 -9.01808798E-01  7.06815556E+00
  15   15   15     Se   34  --   2.14826575E+02  3.27018937E+01 -8.40497682E-01  6.09609876E+00
  16   16   16     Se   34  --   2.00987448E+02  3.26868764E+01 -8.42591083E-01  6.09849740E+00
  17   17   17     Se   34  --   2.04457625E+02  3.25174819E+01 -8.31725034E-01  6.09810751E+00
  18   18   18     Se   34  --   2.10605080E+02  3.46339056E+01 -8.40201432E-01  6.09708774E+00
  19   19   19     Se   34  --   2.09809329E+02  3.34709089E+01 -8.62181086E-01  6.11738763E+00
  20   20   20     Se   34  --   2.03038428E+02  3.35700365E+01 -8.54736792E-01  6.11369404E+00
  21   21   21     Se   34  --   2.12613554E+02  3.55887081E+01 -8.65146958E-01  6.11542984E+00
  22   22   22     Se   34  --   2.07206878E+02  3.71329539E+01 -8.59654146E-01  6.11441823E+00
------------------------------------------------------------------------------------------------
  Sum                            4.13174571E+03  4.89901462E+02  1.94332328E-11  1.28000000E+02
```

critic2 took 8.4 s, reading the grids included, with 16 threads (AMD EPYC).

| Element | Valence | Mean N | Hirshfeld charge (e) | Bader charge (e) |
| --- | --- | --- | --- | --- |
| Si | 4 | 3.771 | +0.229 | +2.372 |
| Se | 6 | 6.106 | -0.106 | -1.047 |
| Cl | 7 | 7.065 | -0.065 | -0.732 |

The nominal charges are oxidation states that were assumed with the composition, and not calculated, so they need not be this structure's. Against them the mean Bader charges are Si +2.37 for -4 (the opposite sign), Se -1.05 for +4 (the opposite sign) and Cl -0.73 for -1 (73%).

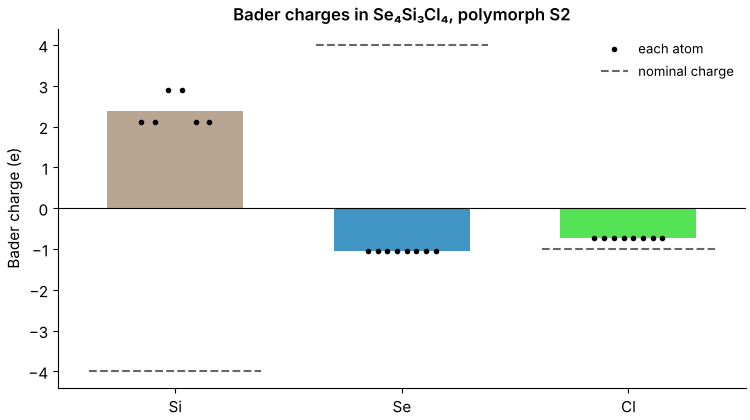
The Bader charge of each atom (dots) and each element's mean (bars), with the assumed nominal charges (dashed).

Neighbours are pairs with no third atom in the sphere that they span, and within 1.2 times either atom's nearest distance, with each distance scaled by the two covalent radii. A contact with under a fifth of the density of the densest one between the same elements is left out, as is one whose line dips twice. Along each pair's straight line the density of all electrons was interpolated, and its least value found. That lies close to the bond critical point of an unbent bond. It is low where closed shells touch, and higher where electrons are shared. Its place divides the distance into two radii.

| Pair | Distance (Å) | In the cell | Least density (e/Å³) | First radius (Å) | Second radius (Å) |
| --- | --- | --- | --- | --- | --- |
| Si4–Cl6 | 2.021 | 1 | 0.770 | 0.75 | 1.27 |
| Si3–Cl4 | 2.022 | 1 | 0.769 | 0.75 | 1.27 |
| Si4–Cl1 | 2.022 | 1 | 0.770 | 0.75 | 1.27 |
| Si3–Cl5 | 2.023 | 1 | 0.769 | 0.75 | 1.27 |
| Si3–Cl8 | 2.023 | 1 | 0.768 | 0.75 | 1.27 |
| Si4–Cl3 | 2.023 | 1 | 0.768 | 0.75 | 1.27 |
| Si3–Cl2 | 2.025 | 1 | 0.765 | 0.75 | 1.28 |
| Si4–Cl7 | 2.025 | 1 | 0.765 | 0.75 | 1.28 |
| Si6–Se6 | 2.274 | 1 | 0.637 | 0.82 | 1.46 |
| Si1–Se8 | 2.275 | 1 | 0.636 | 0.82 | 1.46 |
| Si2–Se7 | 2.275 | 1 | 0.636 | 0.82 | 1.46 |
| Si5–Se5 | 2.277 | 1 | 0.634 | 0.82 | 1.46 |
| Si1–Se3 | 2.278 | 1 | 0.635 | 0.82 | 1.46 |
| Si6–Se2 | 2.278 | 1 | 0.635 | 0.82 | 1.46 |
| Si2–Se4 | 2.283 | 1 | 0.630 | 0.82 | 1.46 |
| Si5–Se1 | 2.284 | 1 | 0.629 | 0.82 | 1.46 |
| Si5–Se6 | 2.284 | 1 | 0.630 | 0.82 | 1.46 |
| Si1–Se7 | 2.285 | 1 | 0.629 | 0.82 | 1.46 |
| Si2–Se2 | 2.285 | 1 | 0.631 | 0.82 | 1.46 |
| Si5–Se3 | 2.285 | 1 | 0.631 | 0.82 | 1.46 |
| Si6–Se5 | 2.286 | 1 | 0.628 | 0.82 | 1.46 |
| Si2–Se8 | 2.287 | 1 | 0.628 | 0.82 | 1.46 |
| Si6–Se4 | 2.287 | 1 | 0.629 | 0.82 | 1.46 |
| Si1–Se1 | 2.289 | 1 | 0.627 | 0.82 | 1.46 |

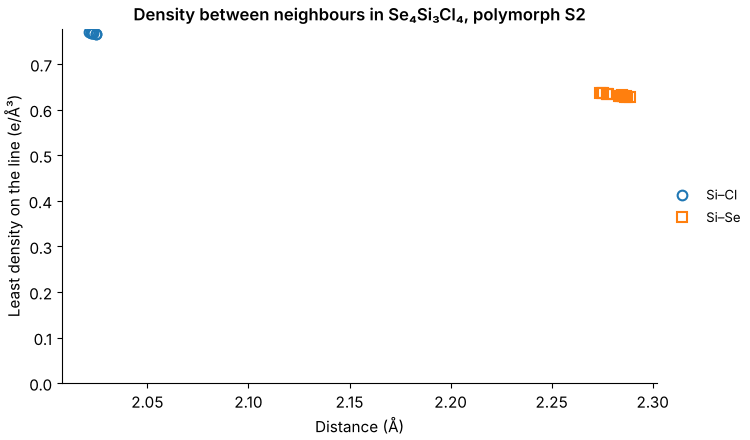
The least electron density on the straight line between each pair of neighbours, against their distance.

This is the density in e/Å³ along the densest contact of each pair of elements, against the share of the way from the first atom to the second.

| Share | Si–Cl, 2.02 Å | Si–Se, 2.27 Å |
| --- | --- | --- |
| 0.15 | 18.5 | 12 |
| 0.20 | 5.8 | 3.26 |
| 0.25 | 1.98 | 1.15 |
| 0.30 | 0.979 | 0.706 |
| 0.35 | 0.777 | 0.639 |
| 0.40 | 0.792 | 0.645 |
| 0.45 | 0.875 | 0.672 |
| 0.50 | 1 | 0.722 |
| 0.55 | 1.17 | 0.805 |
| 0.60 | 1.4 | 0.928 |
| 0.65 | 1.67 | 1.12 |
| 0.70 | 1.94 | 1.55 |
| 0.75 | 2.28 | 2.99 |
| 0.80 | 3.94 | 8.96 |
| 0.85 | 14.5 | 32.5 |

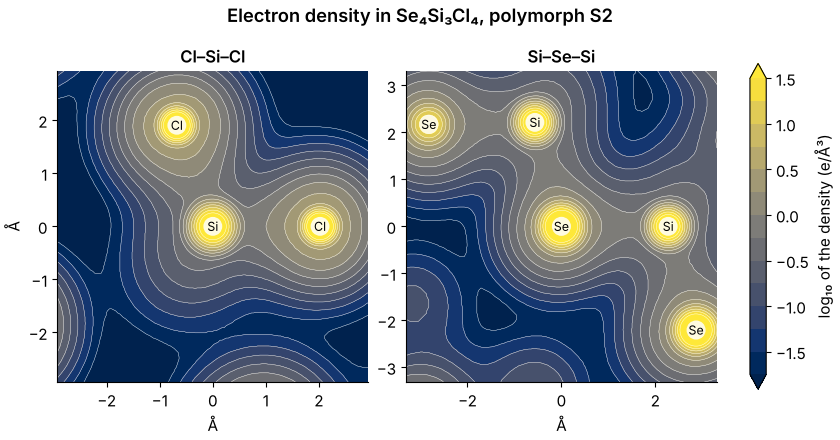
The density of all electrons in planes through Cl–Si–Cl and Si–Se–Si, with contours a quarter of a decade apart. Atoms within 0.35 Å of a plane are labelled.

The electron localisation function, ELF, is near 1 where electrons pair, 0.5 in a uniform gas, and near 0 between closed shells. It was found from the smooth valence orbitals on a grid of 40×48×80 points, so it is only qualitative near a nucleus, and means nothing inside the cores. These are its values along the same lines.

| Share | Si–Cl | Si–Se |
| --- | --- | --- |
| 0.25 | 0.59 | 0.74 |
| 0.30 | 0.76 | 0.84 |
| 0.35 | 0.84 | 0.89 |
| 0.40 | 0.86 | 0.90 |
| 0.45 | 0.87 | 0.90 |
| 0.50 | 0.87 | 0.89 |
| 0.55 | 0.87 | 0.88 |
| 0.60 | 0.85 | 0.86 |
| 0.65 | 0.83 | 0.83 |
| 0.70 | 0.78 | 0.79 |
| 0.75 | 0.67 | 0.72 |

| Pair | Mean ELF where the density is least |
| --- | --- |
| Si–Cl | 0.85 |
| Si–Se | 0.89 |

Only the outer shell of Si counts in this ELF, which raises it beside that element even where a bond is ionic. A high value there doesn't show covalent bonding.

Its maxima above 0.6 that lie over 0.45 Å from every nucleus mark bonding pairs, lone pairs, or the closed outer shell of an anion or a cation. One this close to a heavy atom can lie inside its core. In a void with almost no density the function is unreliable. Those over 0.5 Å beyond the nearest atom's covalent radius aren't listed. This is the highest beside each site.

| Nearest site | ELF | Fractional position | Distance (Å) | Next nearest | Its distance (Å) |
| --- | --- | --- | --- | --- | --- |
| Se5 | 0.94 | 0.550 0.000 0.625 | 0.90 | Si6 | 2.65 |
| Se4 | 0.94 | 0.200 0.146 0.662 | 0.89 | Si6 | 2.73 |
| Se7 | 0.94 | 0.050 0.396 0.300 | 0.90 | Si2 | 2.71 |
| Se6 | 0.94 | 0.050 0.583 0.625 | 0.85 | Si5 | 2.64 |
| Se8 | 0.94 | 0.600 0.083 0.400 | 0.92 | Si1 | 2.67 |
| Se3 | 0.94 | 0.700 0.438 0.662 | 0.91 | Si5 | 2.72 |
| Se1 | 0.94 | 0.425 0.646 0.362 | 0.92 | Si5 | 2.73 |
| Se2 | 0.94 | 0.925 0.938 0.362 | 0.93 | Si2 | 2.74 |
| Cl7 | 0.91 | 0.175 0.188 0.112 | 0.79 | Si4 | 2.44 |
| Cl5 | 0.91 | 0.700 0.688 0.912 | 0.78 | Si3 | 2.43 |
| Cl6 | 0.91 | 0.725 0.979 0.100 | 0.78 | Si4 | 2.38 |
| Cl1 | 0.91 | 0.125 0.812 0.888 | 0.76 | Si4 | 2.39 |
| Cl2 | 0.91 | 0.525 0.188 0.900 | 0.79 | Si3 | 2.45 |
| Cl8 | 0.91 | 0.775 0.312 0.125 | 0.76 | Si3 | 2.32 |
| Cl3 | 0.91 | 0.350 0.708 0.138 | 0.78 | Si4 | 2.39 |
| Cl4 | 0.91 | 0.150 0.312 0.925 | 0.79 | Si3 | 2.34 |
| Si1 | 0.90 | 0.825 0.396 0.412 | 0.97 | Se7 | 1.32 |
| Si2 | 0.90 | 0.325 0.188 0.425 | 0.95 | Se8 | 1.36 |
| Si5 | 0.90 | 0.325 0.688 0.600 | 0.87 | Se6 | 1.43 |
| Si6 | 0.90 | 0.825 0.896 0.600 | 0.85 | Se5 | 1.44 |
| Si4 | 0.87 | 0.125 0.896 0.000 | 0.89 | Cl1 | 1.13 |
| Si3 | 0.87 | 0.750 0.396 0.025 | 0.97 | Cl8 | 1.05 |

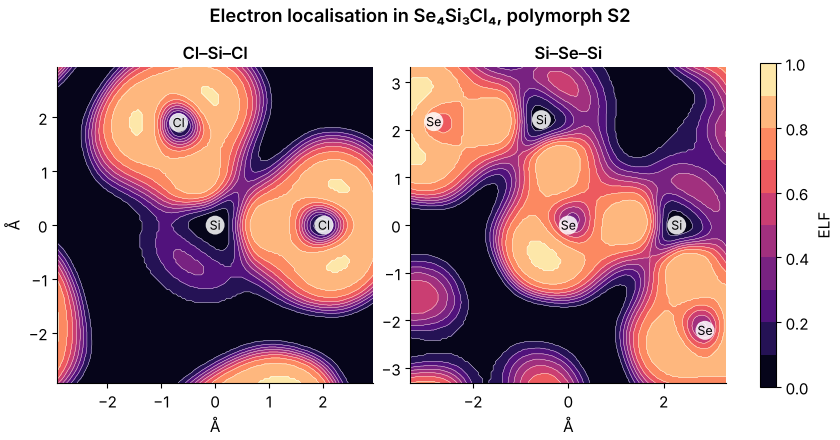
The electron localisation function of the valence electrons in planes through Cl–Si–Cl and Si–Se–Si. Atoms within 0.35 Å of a plane are labelled, and values inside their cores mean nothing. Any specks or ragged edges where the density is low are numerical noise.

VASP averages an electron's electrostatic energy in the smooth density over a small sphere round each nucleus. Between atoms of one element, a lower energy tends to bind the core electrons more tightly. It isn't a core level, which also feels exchange and correlation, and the true shape of the atom's own shells inside its sphere. So calculated core levels can split by more or less. These are VASP's values in eV, with the atoms in order of atomic number.

```
 average (electrostatic) potential at core
       1 -91.2329       2 -91.2327       3 -92.3435       4 -92.3215       5 -91.2471
       6 -91.2291       7-152.4528       8-152.4856       9-152.4533      10-152.4693
      11-152.4788      12-152.4414      13-152.4794      14-152.4701      15 -60.2938
      16 -60.2748      17 -60.2769      18 -60.2852      19 -60.2714      20 -60.2509
      21 -60.2517      22 -60.2546
```

| Site | Energy at the core (eV) | Below the element's mean (eV) | Madelung potential of the Bader charges (V) | Of the nominal charges (V) |
| --- | --- | --- | --- | --- |
| Si1 | -91.233 | -0.37 | -14.87 | +70.64 |
| Si2 | -91.233 | -0.37 | -14.76 | +70.44 |
| Si3 | -92.344 | +0.74 | -23.83 | -14.49 |
| Si4 | -92.322 | +0.72 | -23.82 | -14.64 |
| Si5 | -91.247 | -0.35 | -14.83 | +70.57 |
| Si6 | -91.229 | -0.37 | -14.85 | +70.44 |
| Se1 | -60.294 | +0.02 | +11.80 | -8.03 |
| Se2 | -60.275 | 0.00 | +12.49 | -9.15 |
| Se3 | -60.277 | +0.01 | +12.17 | -8.81 |
| Se4 | -60.285 | +0.02 | +12.02 | -8.60 |
| Se5 | -60.271 | 0.00 | +11.86 | -11.42 |
| Se6 | -60.251 | -0.02 | +12.25 | -12.14 |
| Se7 | -60.252 | -0.02 | +12.02 | -11.32 |
| Se8 | -60.255 | -0.02 | +11.99 | -11.59 |
| Cl1 | -152.453 | -0.01 | +8.19 | -27.80 |
| Cl2 | -152.486 | +0.02 | +7.79 | -24.49 |
| Cl3 | -152.453 | -0.01 | +7.78 | -24.86 |
| Cl4 | -152.469 | 0.00 | +8.30 | -27.42 |
| Cl5 | -152.479 | +0.01 | +8.24 | -25.51 |
| Cl6 | -152.441 | -0.02 | +8.26 | -27.32 |
| Cl7 | -152.479 | +0.01 | +8.28 | -25.91 |
| Cl8 | -152.470 | 0.00 | +8.23 | -28.11 |

The Madelung potentials are Ewald sums over point charges at the other nuclei. A higher one binds electrons more tightly, but it leaves out the atom's own charge and the shapes of its neighbours, so it need not follow small shifts. Their energy, E = ½ Σ qV, is -9.37 eV per atom with the Bader charges and -25.56 with the nominal ones.

## Thermal expansion and heat capacity of polymorph S2

The phonons here are calculated in the learned interatomic potential that was used for the structure search.

A harmonic crystal doesn't expand. A real one does because its frequencies change with strain, so that straining it can lower the phonons' free energy at the cost of some elastic energy. Two routes are taken. The first expands to first order about the static structure, which gives every direction. The second finds the least of the free energy over several volumes, which also gives the bulk modulus against temperature, but it keeps the static shape of the cell at each volume. Neither includes the change of frequency that the phonons' own amplitudes bring.

### Polymorph S2

The structure (P1, 22 atoms) was taken from DFT and relaxed again in the learned potential, since phonons need a structure at rest in the forces that are used. Its volume went from 27.830 to 27.278 Å³ per atom, a change of −2.0%, and the furthest that an atom moved within the cell was 0.049 Å. The conventional cell is then a = 6.179, b = 7.869 and c = 12.493 Å, with α = 90.0°, β = 81.1° and γ = 89.9°.

The force constants come from moving each of the 22 atoms of the primitive cell by ±0.02 Å along three axes, in a supercell of 1584 atoms. On a mesh of 12×10×6 wave vectors, which avoids Γ, the frequencies reach 19.57 THz and average 6.91 THz. As interpolated, the lowest is imaginary, at 0.10i THz, and the 0.01% of the modes that are imaginary or under 0.1 THz are left out of every sum.

The softest interpolated modes were calculated again in supercells that hold their wave vectors, which are given in the conventional cell's reciprocal axes.

| q | Atoms in the supercell | Lowest mode as interpolated (THz) | Calculated directly (THz) |
| --- | --- | --- | --- |
| (−2/41, 2/41, 3/41) | 902 | 0.12i | 0.17 |

The mesh's modes are spread as follows, per atom of the crystal. Each mode is divided among the elements by their shares of its kinetic energy.

| Frequency (THz) | All | Si | Cl | Se |
| --- | --- | --- | --- | --- |
| 0.00 to 0.65 | 0.0318 | 0.0048 | 0.0121 | 0.0149 |
| 0.65 to 1.30 | 0.2533 | 0.0293 | 0.1579 | 0.0661 |
| 1.30 to 1.96 | 0.4907 | 0.0357 | 0.3091 | 0.1458 |
| 1.96 to 2.61 | 0.1818 | 0.0144 | 0.0193 | 0.1481 |
| 2.61 to 3.26 | 0.1391 | 0.0115 | 0.0005 | 0.1271 |
| 3.26 to 3.91 | 0.1212 | 0.0142 | 0.0003 | 0.1067 |
| 3.91 to 4.57 | 0.2093 | 0.0169 | 0.0868 | 0.1057 |
| 4.57 to 5.22 | 0.1722 | 0.0093 | 0.0949 | 0.0680 |
| 5.22 to 5.87 | 0.0366 | 0.0042 | 0.0001 | 0.0324 |
| 5.87 to 6.52 | 0.0955 | 0.0093 | 0.0416 | 0.0445 |
| 6.52 to 7.18 | 0.2682 | 0.0377 | 0.1846 | 0.0458 |
| 7.18 to 7.83 | 0.0909 | 0.0008 | 0.0001 | 0.0900 |
| 10.44 to 11.09 | 0.0386 | 0.0307 | 0.0000 | 0.0079 |
| 11.09 to 11.74 | 0.0590 | 0.0480 | 0.0000 | 0.0109 |
| 11.74 to 12.40 | 0.0871 | 0.0689 | 0.0000 | 0.0182 |
| 12.40 to 13.05 | 0.1479 | 0.0465 | 0.0909 | 0.0104 |
| 13.05 to 13.70 | 0.0744 | 0.0622 | 0.0001 | 0.0121 |
| 13.70 to 14.35 | 0.0818 | 0.0680 | 0.0000 | 0.0138 |
| 14.35 to 15.01 | 0.0697 | 0.0583 | 0.0000 | 0.0114 |
| 15.01 to 15.66 | 0.0779 | 0.0670 | 0.0001 | 0.0109 |
| 17.62 to 18.27 | 0.0681 | 0.0445 | 0.0235 | 0.0000 |
| 18.27 to 18.92 | 0.1720 | 0.1139 | 0.0580 | 0.0000 |
| 18.92 to 19.57 | 0.0327 | 0.0219 | 0.0107 | 0.0000 |

#### Heat capacity and entropy

With x = hν/kT, a mode adds k·x²eˣ/(eˣ − 1)² to the heat capacity, k[x/(eˣ − 1) − ln(1 − e⁻ˣ)] to the entropy, and hν/2 + kT ln(1 − e⁻ˣ) to the free energy. These are averaged over the mesh, and given per atom. The mean square frequency is 79.77 THz², which corresponds to a Debye temperature of (h/k)·√(5⟨ν²⟩/3) = 553 K.

| T (K) | Free energy (meV) | Energy (meV) | Entropy (k) | Cv (k) | Cv (J/(g K)) |
| --- | --- | --- | --- | --- | --- |
| 0 | 42.85 | 42.85 | 0.0000 | 0.0000 | 0.0000 |
| 30 | 42.53 | 43.50 | 0.3771 | 0.6476 | 0.1093 |
| 40 | 42.11 | 44.16 | 0.5943 | 0.8654 | 0.1460 |
| 50 | 41.51 | 44.99 | 0.8076 | 1.0485 | 0.1770 |
| 75 | 39.22 | 47.65 | 1.3041 | 1.4040 | 0.2369 |
| 100 | 35.93 | 50.97 | 1.7453 | 1.6641 | 0.2808 |
| 125 | 31.73 | 54.78 | 2.1395 | 1.8699 | 0.3156 |
| 150 | 26.74 | 59.00 | 2.4960 | 2.0399 | 0.3443 |
| 200 | 14.60 | 68.38 | 3.1206 | 2.2996 | 0.3881 |
| 250 | −0.03 | 78.70 | 3.6543 | 2.4788 | 0.4183 |
| 300 | −16.79 | 89.66 | 4.1179 | 2.6027 | 0.4392 |
| 350 | −35.43 | 101.07 | 4.5260 | 2.6897 | 0.4539 |
| 400 | −55.73 | 112.81 | 4.8895 | 2.7523 | 0.4645 |
| 450 | −77.51 | 124.77 | 5.2164 | 2.7984 | 0.4723 |
| 500 | −100.64 | 136.90 | 5.5131 | 2.8330 | 0.4781 |
| 600 | −150.45 | 161.54 | 6.0342 | 2.8805 | 0.4861 |
| 700 | −204.42 | 186.50 | 6.4807 | 2.9106 | 0.4912 |
| 800 | −261.98 | 211.67 | 6.8707 | 2.9306 | 0.4946 |
| 900 | −322.71 | 236.99 | 7.2167 | 2.9447 | 0.4969 |
| 1000 | −386.26 | 262.41 | 7.5275 | 2.9548 | 0.4987 |

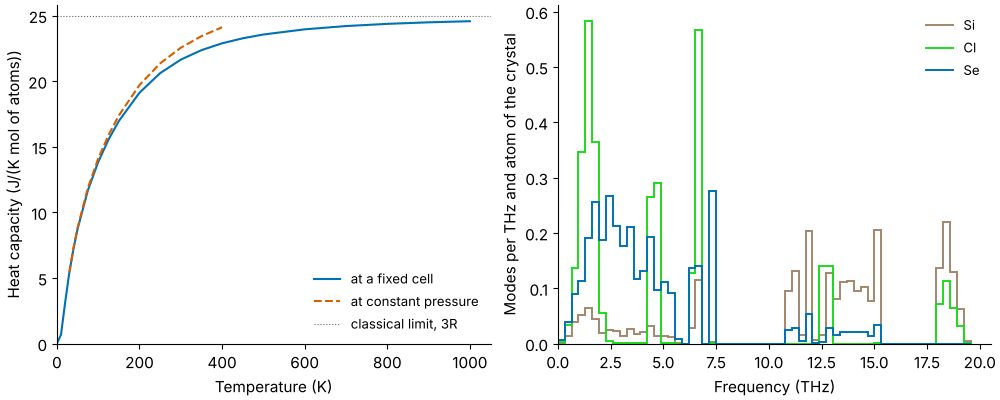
The lattice's heat capacity in S2 (left), and the density of the phonons from which it comes, divided among the elements by their shares of each mode's kinetic energy (right). The curve at constant pressure ends before the strain from warming passes 1.7% in the mean or 3% in one direction.

#### Stiffness

The cell was strained by ±0.6% in each of the six Voigt directions, with shears as engineering strains, and its atoms were relaxed each time. x, y and z are the Cartesian axes in which the conventional cell's unit vectors are a = (1.000, 0.000, 0.000), b = (0.001, 1.000, 0.000), c = (0.155, 0.000, 0.988). Stresses are in GPa, and positive in tension.

| Strain | xx | yy | zz | yz | xz | xy | Energy (meV/atom) | Largest shift (Å) |
| --- | --- | --- | --- | --- | --- | --- | --- | --- |
| +xx | 0.244 | 0.073 | 0.012 | −0.001 | −0.003 | −0.001 | 0.126 | 0.026 |
| −xx | −0.259 | −0.081 | −0.012 | 0.001 | 0.003 | 0.001 | 0.131 | 0.028 |
| +yy | 0.075 | 0.089 | 0.032 | −0.001 | 0.000 | 0.003 | 0.046 | 0.019 |
| −yy | −0.079 | −0.097 | −0.034 | 0.001 | 0.000 | −0.003 | 0.049 | 0.018 |
| +zz | 0.011 | 0.031 | 0.100 | 0.000 | −0.002 | −0.001 | 0.052 | 0.021 |
| −zz | −0.013 | −0.034 | −0.111 | 0.000 | 0.002 | 0.001 | 0.056 | 0.021 |
| +yz | −0.001 | −0.002 | −0.002 | 0.032 | 0.004 | 0.000 | 0.016 | 0.009 |
| −yz | 0.000 | 0.000 | −0.001 | −0.032 | −0.004 | 0.000 | 0.017 | 0.010 |
| +xz | −0.003 | −0.001 | −0.002 | 0.004 | 0.012 | 0.002 | 0.006 | 0.016 |
| −xz | 0.004 | −0.002 | 0.001 | −0.004 | −0.013 | −0.001 | 0.006 | 0.011 |
| +xy | −0.003 | 0.001 | −0.001 | 0.000 | 0.002 | 0.095 | 0.049 | 0.009 |
| −xy | −0.001 | −0.004 | 0.000 | 0.000 | −0.001 | −0.095 | 0.048 | 0.009 |

Each column of the stiffness is the difference between two such stresses over 0.012. So C₁₁ = (0.244 − (−0.259))/0.012 = 42.0 GPa. Making the matrix symmetric and giving it the relaxed structure's symmetry changes no entry by more than 0.1 GPa.

| C (GPa) | xx | yy | zz | yz | xz | xy |
| --- | --- | --- | --- | --- | --- | --- |
| xx | 42.0 | 12.9 | 2.0 | −0.1 | −0.5 | −0.2 |
| yy | 12.9 | 15.5 | 5.4 | −0.1 | 0.1 | 0.4 |
| zz | 2.0 | 5.4 | 17.6 | −0.1 | −0.3 | −0.1 |
| yz | −0.1 | −0.1 | −0.1 | 5.4 | 0.6 | 0.0 |
| xz | −0.5 | 0.1 | −0.3 | 0.6 | 2.0 | 0.3 |
| xy | −0.2 | 0.4 | −0.1 | 0.0 | 0.3 | 15.8 |

Its least eigenvalue is 1.9 GPa, so it resists every strain. Its inverse is the compliance S, and one over the sum of S's upper left nine entries is the static bulk modulus under even pressure, 10.6 GPa.

#### Grüneisen parameters

The force constants were calculated again in each of the twelve strained cells. A mode with eigenvector e and angular frequency ω then has γᵢ = −⟨e|∂D/∂εᵢ|e⟩/(2ω²) = −∂ln ω/∂εᵢ, where D is the dynamical matrix, and its volume parameter is the mean of γ along x, y and z. The optical modes at Γ are these. Modes within 0.005 THz share their mean. No separate long-range electric term is added to the phonons, so the splitting of longitudinal from transverse optical modes is missing at Γ and rough near it.

| Mode | THz | Mostly | γ xx | γ yy | γ zz | γ volume |
| --- | --- | --- | --- | --- | --- | --- |
| 4 | 0.47 | Cl 58% | −2.68 | 4.95 | 8.17 | 3.48 |
| 5 | 0.79 | Cl 58% | 2.05 | 3.65 | 6.18 | 3.96 |
| 6 | 1.26 | Cl 96% | 7.97 | 2.41 | 1.57 | 3.98 |
| 7 | 1.32 | Cl 96% | 1.71 | 3.43 | 5.68 | 3.60 |
| 8 | 1.33 | Cl 81% | 4.08 | 5.50 | 1.52 | 3.70 |
| 9 | 1.43 | Se 54% | 1.41 | 2.43 | 3.25 | 2.37 |
| 10 | 1.45 | Cl 47% | 1.36 | 3.56 | 3.37 | 2.76 |
| 11 | 1.57 | Cl 94% | 3.39 | 4.21 | 2.48 | 3.36 |
| 12 | 1.60 | Cl 94% | 2.97 | 3.84 | 3.41 | 3.41 |
| 13 | 1.65 | Cl 74% | 2.26 | 2.83 | 4.26 | 3.12 |
| 14 | 1.67 | Cl 74% | 3.15 | 1.99 | 3.67 | 2.93 |
| 15 | 1.75 | Cl 54% | 2.50 | 2.82 | 3.38 | 2.90 |
| 16 | 1.83 | Cl 79% | 1.28 | 1.82 | 5.26 | 2.78 |
| 17 | 1.86 | Cl 69% | 2.11 | 1.73 | 4.70 | 2.85 |
| 18 | 2.15 | Se 96% | 2.07 | 0.75 | 0.42 | 1.08 |
| 19 | 2.17 | Se 93% | 1.49 | 1.04 | 1.12 | 1.22 |
| 20 | 2.25 | Se 93% | 2.98 | 0.62 | 0.18 | 1.26 |
| 21 | 2.44 | Se 78% | 0.18 | 0.34 | 1.01 | 0.51 |
| 22 | 2.72 | Se 91% | 1.99 | 0.81 | 0.19 | 1.00 |
| 23 | 2.91 | Se 83% | 1.77 | 0.71 | 0.33 | 0.94 |
| 24 | 3.05 | Se 95% | 0.66 | 0.72 | 0.07 | 0.48 |
| 25 | 3.26 | Se 89% | 0.37 | 0.37 | 0.26 | 0.33 |
| 26 | 3.27 | Se 92% | 0.18 | 0.35 | 0.44 | 0.32 |
| 27 | 3.78 | Se 87% | 0.51 | 0.21 | 0.21 | 0.31 |
| 28 | 4.07 | Se 88% | 0.48 | 0.05 | 0.19 | 0.24 |
| 29 | 4.44 | Se 67% | 0.05 | 0.19 | 0.03 | 0.09 |
| 30 | 4.45 | Cl 84% | 0.18 | 0.15 | 0.15 | 0.16 |
| 31 | 4.58 | Cl 94% | 0.27 | 0.22 | 0.59 | 0.36 |
| 32 | 4.60 | Cl 99% | 0.23 | 0.46 | 0.44 | 0.38 |
| 33 | 4.67 | Cl 100% | 0.48 | 0.51 | 0.57 | 0.52 |
| 34 | 4.80 | Se 87% | −0.06 | −0.09 | 0.01 | −0.05 |
| 35 | 5.15 | Se 88% | 0.53 | 0.15 | 0.07 | 0.25 |
| 36 | 5.59 | Se 88% | 0.32 | 0.05 | 0.01 | 0.13 |
| 37 | 6.27 | Se 99% | 0.47 | 0.33 | 0.11 | 0.30 |
| 38 | 6.47 | Cl 82% | −0.02 | 0.03 | −0.05 | −0.01 |
| 39 | 6.57 | Cl 82% | 0.20 | 0.02 | 0.13 | 0.12 |
| 40 | 6.59 | Cl 82% | 0.20 | 0.04 | 0.01 | 0.09 |
| 41 | 6.64 | Cl 83% | 0.06 | 0.08 | 0.06 | 0.07 |
| 42 | 6.66 | Cl 83% | 0.07 | 0.13 | 0.10 | 0.10 |
| 43 | 6.66 | Cl 83% | 0.07 | 0.13 | 0.10 | 0.10 |
| 44 | 6.78 | Se 98% | 0.25 | 0.12 | 0.10 | 0.16 |
| 45 | 7.26 | Se 99% | 0.35 | 0.20 | 0.09 | 0.21 |
| 46 | 7.40 | Se 99% | 0.23 | 0.08 | 0.08 | 0.13 |
| 47 | 10.89 | Si 78% | 0.13 | 0.28 | 0.03 | 0.15 |
| 48 | 11.27 | Si 83% | 0.06 | 0.20 | 0.04 | 0.10 |
| 49 | 11.64 | Si 76% | 0.56 | 0.29 | 0.09 | 0.31 |
| 50 | 11.79 | Si 80% | 0.63 | 0.17 | 0.13 | 0.31 |
| 51 | 12.10 | Si 82% | 0.78 | 0.07 | −0.03 | 0.27 |
| 52 | 12.71 | Cl 100% | 0.06 | 0.03 | 0.07 | 0.05 |
| 53 | 12.74 | Cl 100% | 0.07 | 0.07 | 0.08 | 0.07 |
| 54 | 13.30 | Si 85% | 0.15 | 0.39 | 0.05 | 0.20 |
| 55 | 13.56 | Si 87% | 0.65 | 0.34 | 0.11 | 0.37 |
| 56 | 13.63 | Si 83% | 0.49 | 0.06 | −0.04 | 0.17 |
| 57 | 14.35 | Si 79% | 0.26 | 0.07 | 0.08 | 0.14 |
| 58 | 14.52 | Si 86% | 0.35 | −0.02 | 0.05 | 0.13 |
| 59 | 14.96 | Si 88% | 0.46 | 0.02 | 0.00 | 0.16 |
| 60 | 15.12 | Si 81% | 0.24 | 0.10 | 0.00 | 0.12 |
| 61 | 18.17 | Si 65% | 0.02 | −0.01 | −0.01 | 0.00 |
| 62 | 18.21 | Si 66% | −0.08 | 0.06 | 0.02 | 0.00 |
| 63 | 18.23 | Si 65% | 0.06 | −0.02 | 0.05 | 0.03 |
| 64 | 18.36 | Si 66% | 0.00 | 0.02 | 0.05 | 0.02 |
| 65 | 18.57 | Si 66% | 0.03 | −0.01 | 0.06 | 0.03 |
| 66 | 18.92 | Si 67% | 0.06 | 0.09 | −0.05 | 0.03 |

Over the whole mesh, with the branches numbered by frequency at each wave vector:

| Branch | Range (THz) | Mean γ | Its standard deviation | Heat capacity at 300 K (k) | Mostly |
| --- | --- | --- | --- | --- | --- |
| 1 | 0.10i to 0.97 | 2.91 | 1.25 | 0.991 | Cl 51% |
| 2 | 0.14 to 1.07 | 2.89 | 0.53 | 0.998 | Cl 56% |
| 3 | 0.29 to 1.16 | 2.94 | 0.53 | 0.998 | Cl 53% |
| 4 | 0.50 to 1.23 | 3.10 | 0.45 | 0.998 | Cl 61% |
| 5 | 0.75 to 1.30 | 3.13 | 0.50 | 0.997 | Cl 61% |
| 6 | 1.12 to 1.34 | 3.24 | 0.39 | 0.997 | Cl 70% |
| 7 | 1.19 to 1.43 | 3.23 | 0.40 | 0.996 | Cl 70% |
| 8 | 1.30 to 1.47 | 3.16 | 0.35 | 0.996 | Cl 70% |
| 9 | 1.33 to 1.50 | 3.12 | 0.39 | 0.996 | Cl 69% |
| 10 | 1.40 to 1.55 | 2.97 | 0.39 | 0.995 | Cl 68% |
| 11 | 1.45 to 1.64 | 3.05 | 0.26 | 0.995 | Cl 71% |
| 12 | 1.50 to 1.69 | 3.07 | 0.29 | 0.995 | Cl 70% |
| 13 | 1.53 to 1.72 | 2.84 | 0.34 | 0.994 | Cl 60% |
| 14 | 1.58 to 1.77 | 2.84 | 0.42 | 0.994 | Cl 58% |
| 15 | 1.63 to 1.91 | 2.38 | 0.34 | 0.993 | Se 51% |
| 16 | 1.70 to 1.97 | 2.35 | 0.43 | 0.993 | Cl 50% |
| 17 | 1.86 to 2.03 | 2.55 | 0.44 | 0.992 | Cl 61% |
| 18 | 1.91 to 2.14 | 2.31 | 0.58 | 0.991 | Cl 47% |
| 19 | 2.01 to 2.42 | 1.16 | 0.27 | 0.990 | Se 90% |
| 20 | 2.14 to 2.45 | 0.91 | 0.26 | 0.988 | Se 91% |
| 21 | 2.35 to 2.83 | 0.76 | 0.20 | 0.987 | Se 88% |
| 22 | 2.51 to 2.88 | 0.72 | 0.24 | 0.985 | Se 91% |
| 23 | 2.77 to 3.04 | 0.58 | 0.14 | 0.982 | Se 91% |
| 24 | 2.92 to 3.18 | 0.62 | 0.10 | 0.981 | Se 93% |
| 25 | 3.21 to 3.66 | 0.32 | 0.11 | 0.976 | Se 89% |
| 26 | 3.26 to 3.71 | 0.31 | 0.06 | 0.975 | Se 89% |
| 27 | 3.62 to 4.17 | 0.21 | 0.05 | 0.969 | Se 86% |
| 28 | 3.84 to 4.28 | 0.21 | 0.07 | 0.965 | Se 87% |
| 29 | 4.26 to 4.43 | 0.09 | 0.02 | 0.960 | Se 83% |
| 30 | 4.34 to 4.51 | 0.15 | 0.06 | 0.959 | Cl 64% |
| 31 | 4.45 to 4.57 | 0.26 | 0.05 | 0.958 | Cl 90% |
| 32 | 4.46 to 4.66 | 0.31 | 0.10 | 0.956 | Cl 76% |
| 33 | 4.59 to 4.71 | 0.42 | 0.06 | 0.955 | Cl 91% |
| 34 | 4.61 to 4.79 | 0.38 | 0.18 | 0.954 | Cl 73% |
| 35 | 4.75 to 5.37 | 0.19 | 0.04 | 0.948 | Se 87% |
| 36 | 4.93 to 5.58 | 0.22 | 0.05 | 0.943 | Se 88% |
| 37 | 6.27 to 6.51 | 0.22 | 0.07 | 0.916 | Se 85% |
| 38 | 6.47 to 6.53 | 0.04 | 0.06 | 0.915 | Cl 71% |
| 39 | 6.51 to 6.58 | 0.07 | 0.04 | 0.913 | Cl 73% |
| 40 | 6.54 to 6.61 | 0.12 | 0.04 | 0.913 | Cl 59% |
| 41 | 6.59 to 6.65 | 0.09 | 0.03 | 0.912 | Cl 72% |
| 42 | 6.61 to 6.68 | 0.11 | 0.03 | 0.911 | Cl 69% |
| 43 | 6.66 to 6.71 | 0.11 | 0.02 | 0.910 | Cl 76% |
| 44 | 6.68 to 6.78 | 0.13 | 0.02 | 0.909 | Cl 66% |
| 45 | 7.27 to 7.34 | 0.18 | 0.02 | 0.893 | Se 99% |
| 46 | 7.34 to 7.40 | 0.15 | 0.01 | 0.892 | Se 99% |
| 47 | 10.89 to 11.12 | 0.13 | 0.01 | 0.777 | Si 80% |
| 48 | 11.06 to 11.26 | 0.12 | 0.01 | 0.771 | Si 82% |
| 49 | 11.68 to 11.84 | 0.30 | 0.01 | 0.750 | Si 78% |
| 50 | 11.78 to 12.03 | 0.29 | 0.01 | 0.747 | Si 79% |
| 51 | 12.17 to 12.71 | 0.09 | 0.08 | 0.718 | Cl 82% |
| 52 | 12.71 to 12.74 | 0.07 | 0.03 | 0.716 | Cl 97% |
| 53 | 12.74 to 12.99 | 0.22 | 0.08 | 0.712 | Si 64% |
| 54 | 12.95 to 13.36 | 0.24 | 0.04 | 0.701 | Si 83% |
| 55 | 13.40 to 13.96 | 0.18 | 0.08 | 0.684 | Si 84% |
| 56 | 13.62 to 14.08 | 0.18 | 0.05 | 0.675 | Si 84% |
| 57 | 14.20 to 14.72 | 0.14 | 0.03 | 0.657 | Si 82% |
| 58 | 14.27 to 14.82 | 0.15 | 0.02 | 0.648 | Si 83% |
| 59 | 14.85 to 15.27 | 0.18 | 0.02 | 0.630 | Si 87% |
| 60 | 15.09 to 15.32 | 0.17 | 0.03 | 0.624 | Si 85% |
| 61 | 18.12 to 18.33 | 0.01 | 0.01 | 0.516 | Si 66% |
| 62 | 18.19 to 18.35 | 0.02 | 0.01 | 0.513 | Si 66% |
| 63 | 18.24 to 18.52 | 0.02 | 0.00 | 0.509 | Si 66% |
| 64 | 18.36 to 18.68 | 0.03 | 0.00 | 0.504 | Si 66% |
| 65 | 18.57 to 18.89 | 0.03 | 0.01 | 0.497 | Si 67% |
| 66 | 18.84 to 19.57 | 0.04 | 0.01 | 0.488 | Si 67% |

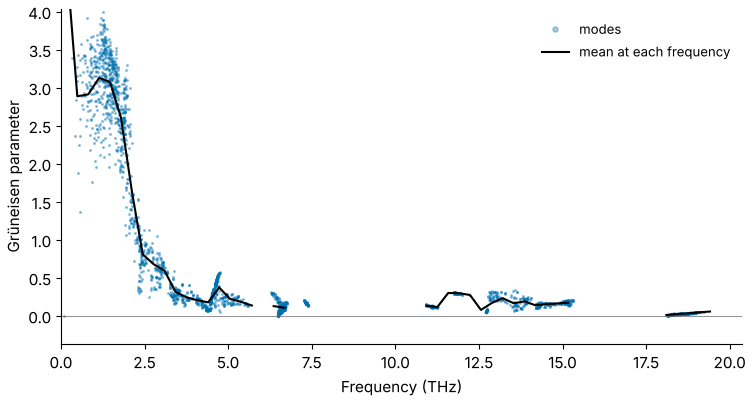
The volume Grüneisen parameters of 2,500 modes of S2 picked at random from the mesh, of which 3 lie outside the plot. A positive one softens as the crystal swells. Modes with a negative one hold 0.2% of the heat capacity at 300 K.

#### Expansion to first order

Warming at a fixed cell builds up a thermal pressure, positive in compression, whose slope with temperature is Σ c·γᵢ/V over the modes, where c is a mode's heat capacity. Letting the cell yield turns that into α = S·Σ c·γ/V. At 300 K, Cv = 2.6027 k per atom and V = 27.278 Å³ per atom, so Cv/V = 1.3173 MPa/K.

| Direction | γ, weighted by heat capacity | Thermal pressure's slope (MPa/K) | α (10⁻⁶/K) |
| --- | --- | --- | --- |
| xx | 1.174 | 1.546 | 17.89 |
| yy | 1.044 | 1.376 | 52.78 |
| zz | 1.050 | 1.383 | 60.47 |
| yz | −0.008 | −0.010 | 0.20 |
| xz | −0.014 | −0.018 | 3.26 |
| xy | 0.001 | 0.001 | −0.80 |

The first three add up to a volume coefficient of 131.1×10⁻⁶/K, and the shears are engineering strains. The tensor's principal values are 17.8, 52.8, 60.5×10⁻⁶/K. Zero-point motion alone swells the static cell by 0.64% in volume. The heat capacity at constant pressure adds T·V·α·C·α, which is 0.1090 k per atom at 300 K.

| T (K) | γ = αBV/Cv | α along a (10⁻⁶/K) | along b | along c | α volume | Volume over the static one (%) | Cp (J/(K mol of atoms)) |
| --- | --- | --- | --- | --- | --- | --- | --- |
| 30 | 2.552 | 7.60 | 35.29 | 35.93 | 78.70 | 0.743 | 5.417 |
| 40 | 2.297 | 9.91 | 41.13 | 43.60 | 94.64 | 0.831 | 7.258 |
| 50 | 2.087 | 11.44 | 44.47 | 48.20 | 104.21 | 0.931 | 8.813 |
| 75 | 1.738 | 13.62 | 48.44 | 53.88 | 116.22 | 1.208 | 11.851 |
| 100 | 1.535 | 14.79 | 50.16 | 56.33 | 121.65 | 1.506 | 14.095 |
| 125 | 1.401 | 15.57 | 51.10 | 57.62 | 124.71 | 1.815 | 15.888 |
| 150 | 1.304 | 16.17 | 51.66 | 58.39 | 126.67 | 2.129 | 17.382 |
| 200 | 1.178 | 17.00 | 52.29 | 59.24 | 129.03 | 2.769 | 19.704 |
| 250 | 1.104 | 17.54 | 52.60 | 59.69 | 130.34 | 3.418 | 21.356 |
| 300 | 1.058 | 17.90 | 52.78 | 59.95 | 131.15 | 4.072 | 22.546 |
| 350 | 1.028 | 18.14 | 52.89 | 60.12 | 131.67 | 4.729 | 23.430 |
| 400 | 1.007 | 18.31 | 52.96 | 60.24 | 132.03 | 5.388 | 24.109 |

Under 30 K the mesh is too coarse for the few modes that count. By 450 K the strain from warming has passed 1.7% in the mean or 3% in one direction, and a theory of first order gives no value.

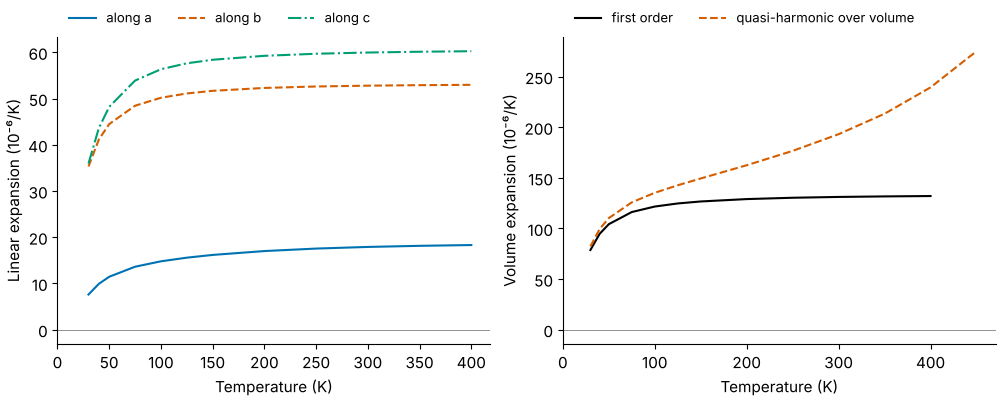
The coefficients of thermal expansion of S2, along the conventional cell's axes to first order (left) and of its volume (right). The first-order curves end before the strain from warming passes 1.7% in the mean or 3% in one direction. The quasi-harmonic curve ends where its least free energy leaves the volumes in the fit, or at 1,000 K.

#### The quasi-harmonic approximation over volume

At each of these volumes the cell's shape and the atoms were relaxed in the static potential, and the phonons were calculated again. Energies are in meV per atom, the static one being measured from the static minimum.

| Change (%) | Volume (Å³/atom) | Static energy | Static pressure (GPa) | Lowest mode (THz) | Mean (THz) | Phonons' free energy at 0 K | 300 K | 600 K | 900 K | In the fit |
| --- | --- | --- | --- | --- | --- | --- | --- | --- | --- | --- |
| −3.5 | 26.323 | 1.24 | 0.441 | 0.06i | 6.979 | 43.29 | −14.19 | −145.33 | −315.05 | yes |
| −2.0 | 26.732 | 0.39 | 0.234 | 0.08i | 6.946 | 43.09 | −15.32 | −147.56 | −318.39 | yes |
| −1.0 | 27.005 | 0.09 | 0.112 | 0.10i | 6.926 | 42.97 | −16.07 | −149.02 | −320.58 | yes |
| 0.0 | 27.278 | 0.00 | 0.000 | 0.10i | 6.907 | 42.85 | −16.79 | −150.45 | −322.71 | yes |
| 1.0 | 27.551 | 0.09 | −0.101 | 0.11i | 6.889 | 42.73 | −17.52 | −151.90 | −324.88 | yes |
| 2.0 | 27.823 | 0.34 | −0.193 | 0.13i | 6.871 | 42.63 | −18.23 | −153.28 | −326.93 | yes |
| 3.5 | 28.233 | 0.99 | −0.313 | 0.15i | 6.847 | 42.48 | −19.29 | −155.38 | −330.06 | yes |
| 5.0 | 28.642 | 1.92 | −0.415 | 0.17i | 6.825 | 42.34 | −20.34 | −157.44 | −333.14 | yes |
| 7.0 | 29.187 | 3.53 | −0.524 | 0.18i | 6.798 | 42.17 | −21.73 | −160.20 | −337.27 | yes |
| 9.5 | 29.869 | 5.98 | −0.622 | 0.20i | 6.770 | 42.00 | −23.44 | −163.59 | −342.34 | yes |

Modes that are imaginary or under 0.1 THz are left out of the sums, and take their entropy with them. So the fit uses the longest run of volumes round the static one in which a real lowest mode keeps a third of its frequency, the share that is left out changes by under 0.05%, the cell relaxed, and the results lie on smooth curves.

The static energy is fitted by a third-order Birch–Murnaghan curve, which gives the calculated pressures within 0.01 GPa, and the phonons' free energy by a parabola, which misses it at 300 K by at most 0.015 meV per atom. Their sum F is least at the equilibrium volume. There B = V·∂²F/∂V², α = (∂s/∂V)/B with s the entropy, and Cp = Cv + T·V·B·α².

| T (K) | Volume (Å³/atom) | B (GPa) | α volume (10⁻⁶/K) | The same to first order | Cp (J/(K mol of atoms)) |
| --- | --- | --- | --- | --- | --- |
| 0 | 27.4516 | 10.4 | 0.0 | 0.0 | 0.000 |
| 50 | 27.5350 | 10.0 | 110.2 | 104.2 | 8.878 |
| 75 | 27.6165 | 9.7 | 125.8 | 116.2 | 11.911 |
| 100 | 27.7070 | 9.4 | 135.2 | 121.7 | 14.162 |
| 125 | 27.8036 | 9.1 | 142.7 | 124.7 | 15.971 |
| 150 | 27.9056 | 8.8 | 149.4 | 126.7 | 17.489 |
| 200 | 28.1236 | 8.2 | 162.5 | 129.0 | 19.882 |
| 250 | 28.3630 | 7.5 | 176.6 | 130.3 | 21.641 |
| 300 | 28.6263 | 6.9 | 193.2 | 131.1 | 22.990 |
| 350 | 28.9180 | 6.2 | 213.4 | 131.7 | 24.102 |
| 400 | 29.2460 | 5.5 | 239.4 | 132.0 | 25.112 |
| 450 | 29.6228 | 4.7 | 275.1 | none | 26.148 |

By 500 K the least free energy has left the volumes in the fit, and no value is given.

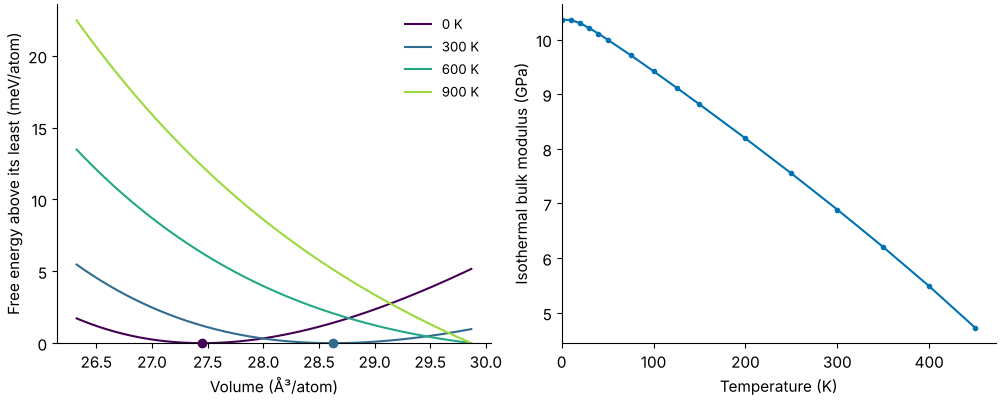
The fitted quasi-harmonic free energy of S2 against volume, each curve measured from its own lowest value, with a dot on each minimum that lies inside the range (left). The bulk modulus is the curvature at the minimum (right).

#### Error bars

The first-order calculation was repeated with a supercell of 660 atoms, a mesh of 10×8×4 and strains of ±1.0%. Its lowest mode is 0.41i THz. At 300 K the two runs give the following.

| Run | α along a (10⁻⁶/K) | along b | along c | α volume | γ = αBV/Cv | Static B (GPa) | Cp (J/(K mol of atoms)) | Entropy (J/(K mol of atoms)) |
| --- | --- | --- | --- | --- | --- | --- | --- | --- |
| Main | 17.90 | 52.78 | 59.95 | 131.15 | 1.06 | 10.63 | 22.55 | 34.24 |
| Repeated | 18.16 | 51.86 | 61.20 | 131.32 | 1.06 | 10.65 | 22.53 | 34.18 |

The fit over volume was repeated without an outer volume.

| Fit | B (GPa) | α volume (10⁻⁶/K) |
| --- | --- | --- |
| All volumes | 6.89 | 193.16 |
| Without the smallest | 6.83 | 194.92 |
| Without the largest | 7.05 | 187.65 |

The potential was tested against r²SCAN+rVV10 in a cell of 22 atoms of S2, at rest and with every atom moved at random by about 0.06 Å along each axis, one way and then the opposite way. The part of the forces that changes sign is harmonic, and the part that keeps its sign is anharmonic.

| Part | DFT's rms force (eV/Å) | The potential's over DFT's, by least squares | Rms miss |
| --- | --- | --- | --- |
| Harmonic | 1.0113 | 1.02 | 2% |
| Anharmonic | 0.2353 | 1.00 | 1% |

Scaling each set of constants to match DFT gives a further row. The expansion goes as the cubic constants over the square of the harmonic ones, γ as their plain ratio, B as the harmonic ones, and the entropy as −1.5R times their logarithm.

| Value | Source | Arithmetic | Change |
| --- | --- | --- | --- |
| Volume expansion, first order (10⁻⁶/K) | supercell, mesh and strain | 131.32 − 131.15 | 0.17 |
| Volume expansion, first order (10⁻⁶/K) | the two theories | 193.16 − 131.15 | 62.01 |
| Volume expansion, first order (10⁻⁶/K) | the potential against DFT | 131.15 × (1.02²/1.00 − 1) | 5.30 |
| Volume expansion, quasi-harmonic over volume (10⁻⁶/K) | the two theories | 131.15 − 193.16 | −62.01 |
| Volume expansion, quasi-harmonic over volume (10⁻⁶/K) | the fit's range | 187.65 − 193.16 | −5.51 |
| Volume expansion, quasi-harmonic over volume (10⁻⁶/K) | the potential against DFT | 193.16 × (1.02²/1.00 − 1) | 7.80 |
| Grüneisen parameter, αBV/Cv | supercell, mesh and strain | 1.06 − 1.06 | 0.00 |
| Grüneisen parameter, αBV/Cv | the two theories | 62.01 × 0.0081, which is BV/Cv in 10⁶ K | 0.50 |
| Grüneisen parameter, αBV/Cv | the potential against DFT | 1.06 × (1.02/1.00 − 1) | 0.02 |
| Cp (J/(K mol of atoms)) | supercell, mesh and strain | 22.53 − 22.55 | −0.02 |
| Cp (J/(K mol of atoms)) | the expansion's bar | 2 × 62.24/131.15 × 0.91, which is Cp − Cv | 0.86 |
| Vibrational entropy (J/(K mol of atoms)) | supercell, mesh and strain | 34.18 − 34.24 | −0.06 |
| Vibrational entropy (J/(K mol of atoms)) | the potential against DFT | 1.5R × ln 1.02 | 0.25 |
| Static bulk modulus (GPa) | supercell, mesh and strain | 10.65 − 10.63 | 0.02 |
| Static bulk modulus (GPa) | the potential against DFT | 10.63 × (1/1.02 − 1) | −0.21 |
| Bulk modulus, quasi-harmonic over volume (GPa) | the fit's range | 7.05 − 6.89 | 0.16 |
| Bulk modulus, quasi-harmonic over volume (GPa) | the potential against DFT | 6.89 × (1/1.02 − 1) | −0.14 |

A value's bar is the root of the sum of the squares of its changes, and at least one in the last place that is printed.

### The polymorph's values

| At 300 K | Value | Error bar | The bar covers |
| --- | --- | --- | --- |
| Volume expansion, first order (10⁻⁶/K) | 131.1 | ±62.2 | supercell, mesh and strain; the two theories; the potential against DFT |
| Volume expansion, quasi-harmonic over volume (10⁻⁶/K) | 193.2 | ±62.7 | the two theories; the fit's range; the potential against DFT |
| Grüneisen parameter, αBV/Cv | 1.06 | ±0.50 | supercell, mesh and strain; the two theories; the potential against DFT |
| Cp (J/(K mol of atoms)) | 22.55 | ±0.86 | supercell, mesh and strain; the expansion's bar |
| Vibrational entropy (J/(K mol of atoms)) | 34.24 | ±0.26 | supercell, mesh and strain; the potential against DFT |
| Static bulk modulus (GPa) | 10.6 | ±0.2 | supercell, mesh and strain; the potential against DFT |
| Bulk modulus, quasi-harmonic over volume (GPa) | 6.9 | ±0.2 | the fit's range; the potential against DFT |
| Cp (J/(g K)) | 0.458 | ±0.017 | supercell, mesh and strain; the expansion's bar |
| Debye temperature of the hot limit, from the mean square frequency (K) | 553 | not calculated | nothing |

The linear expansion of S2 at 300 K, to first order and in 10⁻⁶/K, is:

| Run | Along a | Along b | Along c | Least principal value | Middle | Greatest |
| --- | --- | --- | --- | --- | --- | --- |
| Main | 17.9 | 52.8 | 60.0 | 17.8 | 52.8 | 60.5 |
| Repeated with other settings | 18.2 | 51.9 | 61.2 | 17.9 | 51.8 | 61.5 |

As a test, six supercells were drawn from the harmonic phonons' own distribution of displacements, with zero-point motion. This is the rms force that the harmonic constants miss in them, as a share of the whole, at the first of 100, 300 and 600 K where it passes 40%. The test's supercell is smaller than the phonons', and has harmonic constants of its own. A large share need not shift an element's mean frequency much.

| T (K) | All atoms of S2 | Si | Cl | Se |
| --- | --- | --- | --- | --- |
| 300 | 34% | 24% | 52% | 19% |
| 600 | 46% | 30% | 67% | 28% |

No bar covers anharmonicity beyond the quasi-harmonic level or the functional's error. The test against DFT enters only as overall ratios of the forces in a fixed cell, and strains nothing, so the potential's error can be far over these bars, most of all in the bulk modulus. With the force constants interpolated between the supercell's own wave vectors, S2 has imaginary modes down to 0.12i THz, which are left out of any sum that meets them. At q = (−2/41, 2/41, 3/41) in the conventional cell's reciprocal axes, interpolation gives 0.12i THz, and a supercell that holds that wave vector gives 0.17 THz. So that mode is an artefact of the interpolation. In S2 46% of the rms force at 600 K isn't harmonic, so its values at that temperature and above are rough. For Cl in S2 52% of the rms force isn't harmonic at 300 K, so that element's motion is rough from there. No separate long-range electric term is added to the phonons, so the splitting of longitudinal from transverse optical modes is missing at Γ and rough near it. Values above room temperature assume that the phase survives.

## Thermal conductivity of the lattice of polymorph S2

The phonons here are calculated in the learned interatomic potential that was used for the structure search.

Phonons carry heat in two ways. Each mode travels as a particle until it is scattered, which gives κ = Σ c·v·v·τ/V from its heat capacity c, group velocity v and lifetime τ. Where branches lie closer together than their widths, heat also passes between them like a wave. That second part, the coherence, comes from the terms of the Green–Kubo formula that join two different branches at one wave vector, each weighted by a Lorentzian of their difference in frequency with the sum of their widths. It is negligible in simple crystals, but its share grows with temperature, and it can dominate in large or soft cells. Both need the modes' widths, and so the cubic part of the energy.

### Polymorph S2

The structure (22 atoms in the primitive cell) is at rest in the potential, and its harmonic constants come from a supercell of 1584 atoms.

#### How anharmonic it is

Six supercells were drawn at each temperature from the harmonic phonons' own distribution of displacements, with zero-point motion and without modes under 0.3 THz. The measure is the rms of the force that the harmonic constants miss, over the rms of the whole force. The test's supercell is smaller than the phonons', and has harmonic constants of its own. Perturbation theory is taken here to be rough where that passes 0.4.

| T (K) | All atoms | Si | Cl | Se |
| --- | --- | --- | --- | --- |
| 100 | 0.200 | 0.170 | 0.277 | 0.146 |
| 300 | 0.336 | 0.236 | 0.520 | 0.193 |
| 600 | 0.459 | 0.301 | 0.671 | 0.281 |

#### Third-order force constants

Each atom of the primitive cell was moved by ±0.03 Å along each axis, together with each atom within 6.62 Å of it, in a supercell of 88 atoms. That took 35,712 supercells. From the force F on a third atom, Φ = −[F(+,+) − F(+,−) − F(−,+) + F(−,−)]/(4h²), where h is the step. The constants were kept for the 25,360 ordered sets of three atoms, the first in the primitive cell, that all lie within that range of one another. They should not depend on the order of the three, and averaging over the orders changed them by 0.32%. They should also sum to zero over any one atom, since moving the whole crystal costs nothing. The cut-off breaks that rule slightly, and restoring it changed them by 0.38%.

#### Widths

A mode decays into two others, or merges with one, at a rate given by the golden rule, and its width is that rate over 2π. The sum runs over a mesh of 315 wave vectors, of which 158 are distinct, with tetrahedra for the conservation of energy. Natural isotopes add a width that doesn't depend on temperature. Widths here are full widths in THz, and a lifetime is τ = 1/(2π × width). These are the optical modes at Γ. The rule fails for a mode that is wider than its frequency, and overstates the isotopes' width in a flat branch. No separate long-range electric term is added to the phonons, so the splitting of longitudinal from transverse optical modes is missing at Γ and rough near it.

| Mode | THz | Width at 100 K | 300 K | 600 K | From isotopes | Lifetime at 300 K (ps) |
| --- | --- | --- | --- | --- | --- | --- |
| 4 | 0.47 | 0.0148 | 0.0453 | 0.0909 | 0.0000 | 3.51 |
| 5 | 0.79 | 0.0136 | 0.0417 | 0.0837 | 0.0001 | 3.81 |
| 6 | 1.26 | 0.0087 | 0.0266 | 0.0532 | 0.0011 | 5.76 |
| 7 | 1.32 | 0.0097 | 0.0297 | 0.0595 | 0.0035 | 4.79 |
| 8 | 1.33 | 0.0096 | 0.0291 | 0.0582 | 0.0012 | 5.26 |
| 9 | 1.43 | 0.0066 | 0.0207 | 0.0416 | 0.0008 | 7.41 |
| 10 | 1.45 | 0.0093 | 0.0286 | 0.0573 | 0.0011 | 5.36 |
| 11 | 1.57 | 0.0087 | 0.0261 | 0.0523 | 0.0017 | 5.73 |
| 12 | 1.60 | 0.0104 | 0.0315 | 0.0631 | 0.0016 | 4.81 |
| 13 | 1.65 | 0.0185 | 0.0558 | 0.1117 | 0.0018 | 2.76 |
| 14 | 1.67 | 0.0166 | 0.0500 | 0.1001 | 0.0021 | 3.05 |
| 15 | 1.75 | 0.0262 | 0.0789 | 0.1580 | 0.0009 | 1.99 |
| 16 | 1.83 | 0.0212 | 0.0649 | 0.1303 | 0.0015 | 2.39 |
| 17 | 1.86 | 0.0227 | 0.0724 | 0.1460 | 0.0022 | 2.13 |
| 18 | 2.15 | 0.0076 | 0.0241 | 0.0486 | 0.0007 | 6.41 |
| 19 | 2.17 | 0.0122 | 0.0381 | 0.0766 | 0.0005 | 4.12 |
| 20 | 2.25 | 0.0094 | 0.0302 | 0.0610 | 0.0008 | 5.12 |
| 21 | 2.44 | 0.0167 | 0.0506 | 0.1015 | 0.0009 | 3.09 |
| 22 | 2.72 | 0.0141 | 0.0436 | 0.0878 | 0.0019 | 3.50 |
| 23 | 2.91 | 0.0140 | 0.0428 | 0.0863 | 0.0007 | 3.65 |
| 24 | 3.05 | 0.0120 | 0.0362 | 0.0727 | 0.0031 | 4.05 |
| 25 | 3.26 | 0.0158 | 0.0477 | 0.0958 | 0.0011 | 3.26 |
| 26 | 3.27 | 0.0155 | 0.0477 | 0.0959 | 0.0008 | 3.28 |
| 27 | 3.78 | 0.0179 | 0.0966 | 0.2102 | 0.0013 | 1.63 |
| 28 | 4.07 | 0.0068 | 0.0208 | 0.0419 | 0.0035 | 6.54 |
| 29 | 4.44 | 0.0071 | 0.0212 | 0.0425 | 0.0033 | 6.50 |
| 30 | 4.45 | 0.0030 | 0.0091 | 0.0184 | 0.0446 | 2.96 |
| 31 | 4.58 | 0.0175 | 0.0619 | 0.1260 | 0.0083 | 2.26 |
| 32 | 4.60 | 0.0152 | 0.0538 | 0.1095 | 0.0237 | 2.05 |
| 33 | 4.67 | 0.0153 | 0.0544 | 0.1108 | 0.0242 | 2.02 |
| 34 | 4.80 | 0.0121 | 0.0340 | 0.0676 | 0.0038 | 4.21 |
| 35 | 5.15 | 0.0073 | 0.0242 | 0.0494 | 0.0064 | 5.21 |
| 36 | 5.59 | 0.0060 | 0.0227 | 0.0474 | 0.0001 | 7.01 |
| 37 | 6.27 | 0.0102 | 0.0328 | 0.0670 | 0.0000 | 4.86 |
| 38 | 6.47 | 0.0186 | 0.0493 | 0.0975 | 0.0055 | 2.91 |
| 39 | 6.57 | 0.0293 | 0.0779 | 0.1544 | 0.0778 | 1.02 |
| 40 | 6.59 | 0.0119 | 0.0314 | 0.0621 | 0.0255 | 2.80 |
| 41 | 6.64 | 0.0066 | 0.0183 | 0.0369 | 0.0278 | 3.45 |
| 42 | 6.66 | 0.0091 | 0.0246 | 0.0490 | 0.0085 | 4.81 |
| 43 | 6.66 | 0.0113 | 0.0300 | 0.0594 | 0.0486 | 2.03 |
| 44 | 6.78 | 0.0090 | 0.0481 | 0.1036 | 0.0010 | 3.24 |
| 45 | 7.26 | 0.0158 | 0.0570 | 0.1184 | 0.0000 | 2.79 |
| 46 | 7.40 | 0.0134 | 0.0532 | 0.1115 | 0.0000 | 2.99 |
| 47 | 10.89 | 0.0441 | 0.1303 | 0.2626 | 0.0000 | 1.22 |
| 48 | 11.27 | 0.0205 | 0.0559 | 0.1113 | 0.0000 | 2.85 |
| 49 | 11.64 | 0.0897 | 0.2202 | 0.4321 | 0.0000 | 0.723 |
| 50 | 11.79 | 0.0464 | 0.1097 | 0.2142 | 0.0889 | 0.801 |
| 51 | 12.10 | 0.0157 | 0.0550 | 0.1131 | 0.0000 | 2.89 |
| 52 | 12.71 | 0.0007 | 0.0066 | 0.0158 | the rule fails | none |
| 53 | 12.74 | 0.0006 | 0.0062 | 0.0148 | the rule fails | none |
| 54 | 13.30 | 0.0358 | 0.0910 | 0.1783 | 0.0259 | 1.36 |
| 55 | 13.56 | 0.1227 | 0.2853 | 0.5507 | 0.0196 | 0.522 |
| 56 | 13.63 | 0.0248 | 0.0647 | 0.1275 | 0.0070 | 2.22 |
| 57 | 14.35 | 0.0232 | 0.0551 | 0.1067 | 0.0306 | 1.86 |
| 58 | 14.52 | 0.0236 | 0.0534 | 0.1024 | 0.0163 | 2.28 |
| 59 | 14.96 | 0.0109 | 0.0253 | 0.0486 | 0.0320 | 2.78 |
| 60 | 15.12 | 0.0301 | 0.0672 | 0.1286 | 0.0504 | 1.35 |
| 61 | 18.17 | 0.0013 | 0.0036 | 0.0073 | 0.1821 | 0.857 |
| 62 | 18.21 | 0.0009 | 0.0025 | 0.0051 | 0.1069 | 1.45 |
| 63 | 18.23 | 0.0009 | 0.0024 | 0.0048 | 0.2064 | 0.762 |
| 64 | 18.36 | 0.0009 | 0.0017 | 0.0032 | 0.0585 | 2.64 |
| 65 | 18.57 | 0.0006 | 0.0016 | 0.0031 | 0.1014 | 1.55 |
| 66 | 18.92 | 0.0024 | 0.0056 | 0.0108 | 0.0502 | 2.85 |

Over the whole mesh at 300 K, with the branches numbered by frequency and the means weighted by heat capacity:

| Branch | Mean THz | Heat capacity (kJ/(m³ K)) | Mean speed (km/s) | Mean width (THz) | Particle conductivity (mW/(m K)) |
| --- | --- | --- | --- | --- | --- |
| 1 | 0.70 | 22.8 | 0.985 | 0.0537 | 52.2 |
| 2 | 0.82 | 22.9 | 0.922 | 0.0446 | 40.6 |
| 3 | 0.93 | 22.9 | 0.880 | 0.0386 | 46.7 |
| 4 | 1.04 | 23.0 | 0.820 | 0.0361 | 46.5 |
| 5 | 1.15 | 22.9 | 0.644 | 0.0314 | 44.4 |
| 6 | 1.26 | 22.9 | 0.363 | 0.0302 | 7.4 |
| 7 | 1.32 | 22.9 | 0.324 | 0.0307 | 6.7 |
| 8 | 1.38 | 22.9 | 0.313 | 0.0324 | 9.8 |
| 9 | 1.43 | 22.9 | 0.271 | 0.0362 | 3.6 |
| 10 | 1.48 | 22.9 | 0.259 | 0.0414 | 3.5 |
| 11 | 1.54 | 22.9 | 0.236 | 0.0453 | 2.6 |
| 12 | 1.58 | 22.9 | 0.239 | 0.0484 | 2.3 |
| 13 | 1.64 | 22.9 | 0.290 | 0.0507 | 3.1 |
| 14 | 1.69 | 22.9 | 0.282 | 0.0551 | 3.4 |
| 15 | 1.78 | 22.9 | 0.363 | 0.0571 | 6.2 |
| 16 | 1.85 | 22.8 | 0.298 | 0.0619 | 3.6 |
| 17 | 1.92 | 22.8 | 0.262 | 0.0803 | 1.6 |
| 18 | 2.01 | 22.8 | 0.521 | 0.0814 | 10.1 |
| 19 | 2.21 | 22.8 | 0.674 | 0.0367 | 21.6 |
| 20 | 2.34 | 22.7 | 0.610 | 0.0378 | 15.8 |
| 21 | 2.48 | 22.7 | 0.556 | 0.0408 | 14.2 |
| 22 | 2.68 | 22.7 | 0.681 | 0.0403 | 19.0 |
| 23 | 2.89 | 22.6 | 0.567 | 0.0457 | 10.1 |
| 24 | 3.03 | 22.6 | 0.507 | 0.0487 | 8.0 |
| 25 | 3.38 | 22.5 | 0.600 | 0.0379 | 14.0 |
| 26 | 3.48 | 22.4 | 0.628 | 0.0375 | 14.3 |
| 27 | 3.82 | 22.3 | 0.871 | 0.0394 | 37.1 |
| 28 | 4.12 | 22.2 | 0.677 | 0.0261 | 22.9 |
| 29 | 4.37 | 22.1 | 0.334 | 0.0370 | 6.1 |
| 30 | 4.46 | 22.1 | 0.342 | 0.0399 | 5.9 |
| 31 | 4.52 | 22.0 | 0.157 | 0.0430 | 0.8 |
| 32 | 4.58 | 22.0 | 0.237 | 0.0520 | 2.5 |
| 33 | 4.64 | 22.0 | 0.170 | 0.0823 | 1.7 |
| 34 | 4.69 | 22.0 | 0.239 | 0.0972 | 1.3 |
| 35 | 5.04 | 21.8 | 0.725 | 0.0447 | 17.7 |
| 36 | 5.27 | 21.7 | 0.848 | 0.0455 | 19.3 |
| 37 | 6.42 | 21.1 | 0.320 | 0.0645 | 2.5 |
| 38 | 6.50 | 21.0 | 0.084 | 0.1408 | 0.1 |
| 39 | 6.55 | 21.0 | 0.103 | 0.1323 | 0.1 |
| 40 | 6.58 | 21.0 | 0.159 | 0.1134 | 0.6 |
| 41 | 6.62 | 21.0 | 0.067 | 0.1802 | 0.1 |
| 42 | 6.64 | 21.0 | 0.114 | 0.1840 | 0.5 |
| 43 | 6.68 | 20.9 | 0.077 | 0.0857 | 0.1 |
| 44 | 6.71 | 20.9 | 0.097 | 0.0877 | 0.3 |
| 45 | 7.31 | 20.6 | 0.095 | 0.2358 | 0.1 |
| 46 | 7.37 | 20.5 | 0.077 | 0.2084 | 0.0 |
| 47 | 11.02 | 17.9 | 0.295 | 0.2055 | 0.4 |
| 48 | 11.18 | 17.7 | 0.244 | 0.1761 | 0.4 |
| 49 | 11.77 | 17.3 | 0.187 | 0.1881 | 0.2 |
| 50 | 11.86 | 17.2 | 0.410 | 0.1908 | 2.7 |
| 51 | 12.66 | 16.5 | 0.429 | 3.0730 | 10.7 |
| 52 | 12.73 | 16.5 | 0.024 | the rule fails | 0.0 |
| 53 | 12.85 | 16.4 | 0.501 | the rule fails | 3.0 |
| 54 | 13.14 | 16.1 | 0.602 | 0.0915 | 4.1 |
| 55 | 13.60 | 15.7 | 0.753 | 0.0987 | 6.2 |
| 56 | 13.84 | 15.5 | 0.806 | 0.0925 | 6.4 |
| 57 | 14.34 | 15.1 | 0.735 | 0.1043 | 6.8 |
| 58 | 14.58 | 14.9 | 0.938 | 0.0898 | 10.8 |
| 59 | 15.06 | 14.5 | 0.587 | 0.0830 | 4.3 |
| 60 | 15.21 | 14.4 | 0.373 | 0.1191 | 1.2 |
| 61 | 18.20 | 11.9 | 0.272 | 0.1571 | 0.5 |
| 62 | 18.26 | 11.8 | 0.220 | 0.1640 | 0.2 |
| 63 | 18.38 | 11.7 | 0.420 | 0.1401 | 1.2 |
| 64 | 18.55 | 11.6 | 0.570 | 0.0995 | 3.7 |
| 65 | 18.73 | 11.4 | 0.611 | 0.0759 | 5.3 |
| 66 | 19.00 | 11.2 | 0.750 | 0.1078 | 8.2 |

The heat capacity comes to 1.32 MJ/(m³ K), and the last column to 0.607 W/(m K). The mean mode moves at 0.43 km/s and has a width of 0.19 THz, against a mean spacing between branches of 19.57/66 = 0.30 THz. Weighted by the particle conductivity, the median speed is 1.16 km/s, the median lifetime 4.5 ps and the median mean free path 4.7 nm.

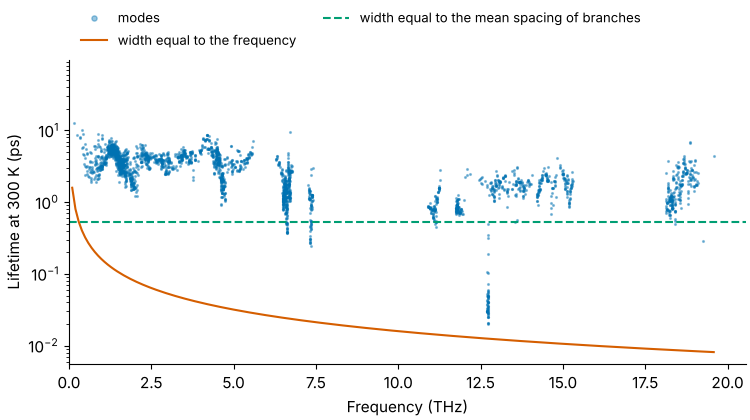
The lifetimes at 300 K of 2,500 modes of S2, picked at random from the mesh's distinct wave vectors. Modes below the dashed line overlap their neighbours, as do some above it where branches crowd. Below the solid line a mode would hardly oscillate, and none of those drawn lies there. The short lifetimes in flat branches from 12.7 THz up are probably artefacts of the rule for isotopes, which fails there.

#### The conductivity

Conductivities are in W/(m K). x, y and z are the Cartesian axes in which the conventional cell's unit vectors are a = (1.000, 0.000, 0.000), b = (0.001, 1.000, 0.000), c = (0.155, 0.000, 0.988).

| T (K) | xx | yy | zz | yz | xz | xy | Mean as particles | Mean between branches | Mean in total | Width ÷ frequency, capped at 100%, mean by heat capacity |
| --- | --- | --- | --- | --- | --- | --- | --- | --- | --- | --- |
| 50 | 4.069 | 2.291 | 0.655 | 0.010 | 0.114 | −0.059 | 2.274 | 0.064 | 2.338 | 0.4% |
| 100 | 2.647 | 1.545 | 0.357 | 0.002 | 0.051 | −0.024 | 1.414 | 0.102 | 1.516 | 0.7% |
| 150 | 2.010 | 1.219 | 0.277 | 0.000 | 0.033 | −0.017 | 1.041 | 0.128 | 1.169 | 0.9% |
| 200 | 1.654 | 1.044 | 0.244 | −0.001 | 0.023 | −0.015 | 0.834 | 0.147 | 0.981 | 1.2% |
| 300 | 1.270 | 0.852 | 0.216 | −0.001 | 0.013 | −0.013 | 0.607 | 0.172 | 0.780 | 1.6% |
| 400 | 1.064 | 0.743 | 0.204 | −0.002 | 0.007 | −0.011 | 0.482 | 0.189 | 0.671 | 2.1% |
| 500 | 0.934 | 0.672 | 0.198 | −0.002 | 0.004 | −0.010 | 0.401 | 0.200 | 0.601 | 2.6% |
| 600 | 0.844 | 0.622 | 0.194 | −0.002 | 0.001 | −0.010 | 0.344 | 0.210 | 0.554 | 3.1% |
| 750 | 0.753 | 0.570 | 0.192 | −0.002 | −0.001 | −0.009 | 0.285 | 0.220 | 0.505 | 3.8% |
| 900 | 0.691 | 0.535 | 0.192 | −0.002 | −0.003 | −0.009 | 0.244 | 0.229 | 0.473 | 4.5% |

At 300 K the principal values are 0.216, 0.852 and 1.27, and the terms between branches give 22% of the mean. From 300 to 600 K the mean goes as T to the power −0.49, where particles with a classical heat capacity would give −1. The value at 50 K hangs on few modes, and is the least sure.

With the heat capacity C, the mean conductivity gives the diffusivity κ/C, which sets how fast a change of temperature spreads, and the effusivity √(κC), which sets how much heat a surface takes up.

| T (K) | κ (W/(m K)) | C (MJ/(m³ K)) | Diffusivity (mm²/s) | Effusivity (W √s/(m² K)) |
| --- | --- | --- | --- | --- |
| 100 | 1.52 | 0.842 | 1.80 | 1130 |
| 300 | 0.780 | 1.32 | 0.592 | 1010 |
| 600 | 0.554 | 1.46 | 0.380 | 900 |

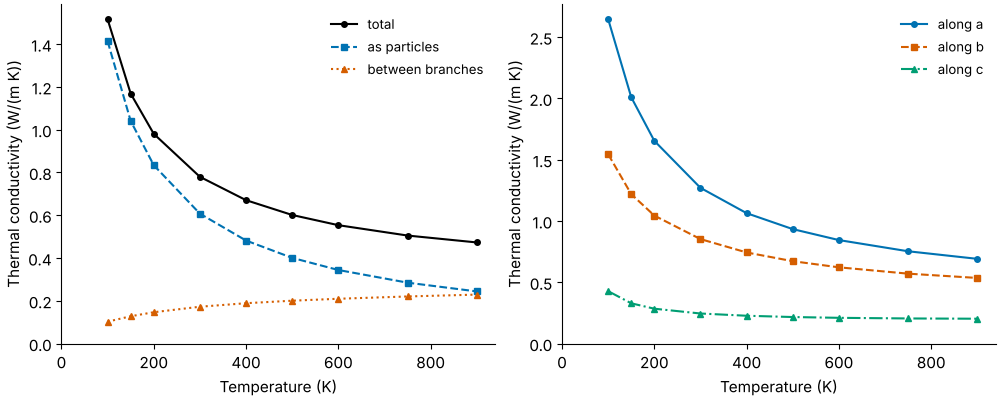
The lattice's thermal conductivity of S2, from the first run (on a mesh, with Lorentzian lines), as the mean over directions with its two parts (left), and in total along the conventional cell's axes (right).

#### Which phonons carry it

| Frequency (THz) | Particle conductivity at 300 K (mW/(m K)) |
| --- | --- |
| 0.00 to 0.98 | 169.6 |
| 0.98 to 1.96 | 114.4 |
| 1.96 to 2.94 | 87.7 |
| 2.94 to 3.92 | 58.1 |
| 3.92 to 4.90 | 61.7 |
| 4.90 to 5.88 | 35.0 |
| 5.88 to 6.85 | 4.2 |
| 6.85 to 7.83 | 0.1 |
| 7.83 to 8.81 | 0.0 |
| 8.81 to 9.79 | 0.0 |
| 9.79 to 10.77 | 0.0 |
| 10.77 to 11.75 | 0.9 |
| 11.75 to 12.73 | 13.6 |
| 12.73 to 13.71 | 12.9 |
| 13.71 to 14.69 | 22.9 |
| 14.69 to 15.67 | 7.2 |
| 15.67 to 16.65 | 0.0 |
| 16.65 to 17.63 | 0.0 |
| 17.63 to 18.60 | 5.2 |
| 18.60 to 19.58 | 13.8 |

| Mean free path up to (nm) | Share of the particle conductivity |
| --- | --- |
| 0.24 | 0.2% |
| 0.48 | 0.9% |
| 0.96 | 3.2% |
| 1.9 | 13.3% |
| 3.9 | 40.3% |
| 7.7 | 69.8% |
| 15 | 86.2% |
| 31 | 96.9% |
| 62 | 98.2% |

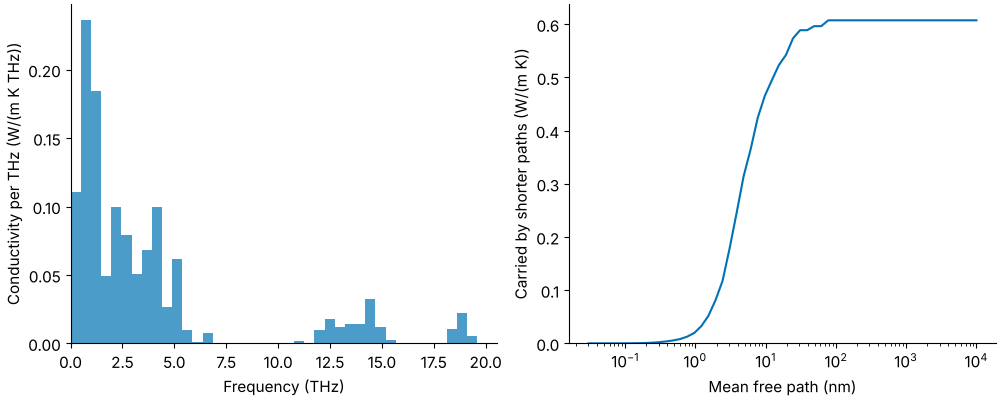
Which phonons of S2 carry the particle part of the conductivity at 300 K, by frequency (left) and accumulated over mean free path (right). Half of it comes from under 2.2 THz, and half from paths shorter than 4.7 nm.

Walls a distance L apart add a rate of about v/L to each mode. This is the mean conductivity with them, taking the terms between branches as unchanged, beside that of an isotopically pure crystal.

| T (K) | Large crystal | L = 10 nm | L = 30 nm | L = 100 nm | L = 1,000 nm | No isotopes |
| --- | --- | --- | --- | --- | --- | --- |
| 100 | 1.52 | 0.638 | 0.956 | 1.24 | 1.48 | unbounded in this theory |
| 300 | 0.780 | 0.560 | 0.669 | 0.737 | 0.775 | unbounded in this theory |
| 600 | 0.554 | 0.473 | 0.518 | 0.541 | 0.552 | unbounded in this theory |

#### Convergence

At 300 K, as means over directions in W/(m K):

| Run | Wave vectors | Range of the constants (Å) | As particles | Between branches | Total |
| --- | --- | --- | --- | --- | --- |
| Main | 315 | 6.62 | 0.607 | 0.172 | 0.780 |
| Coarser mesh | 105 | 6.62 | 0.579 | 0.160 | 0.739 |
| Coarser mesh and shorter range | 105 | 5.42 | 0.693 | 0.153 | 0.846 |

The bar below also uses the test against r²SCAN+rVV10 that was made for the thermal expansion, in which the potential's harmonic forces were 1.02 times DFT's, and its anharmonic ones 1.00 times.

The runs' differences give an error bar on the mean at 300 K. Where the finer mesh gives more, what a mesh misses is taken to go as its spacing. The particle part goes as the harmonic constants to the power 3.5, over the square of the cubic ones, and the coherence roughly as the root of the harmonic ones. Scaling each set to match DFT's forces gives the last two rows.

| Source | Arithmetic | Change (W/(m K)) |
| --- | --- | --- |
| Mesh, carried on to an endless one | (0.780 − 0.739)/(∛(315/105) − 1) | 0.093 |
| Range of the constants | 0.846 − 0.739 | 0.107 |
| The potential against DFT, in the particle part | 0.607 × (1.00²/1.02^3.5 − 1) | −0.041 |
| The potential against DFT, in the coherence | 0.172 × (1/√1.02 − 1) | −0.002 |

The root of the sum of their squares is 0.148 W/(m K).

A finite mesh misses the longest sound waves, and relaxation times treat collisions that keep the crystal momentum as if they resisted the flow. Both tend to make the value too low, and leaving out four-phonon scattering and defects makes it too high.

### The polymorph's values

At 300 K the mean is 0.78 ± 0.15 W/(m K). That bar is the mean's alone, and covers the mesh and the range of the third-order constants, and the potential's difference from DFT. It doesn't cover the harmonic supercell's size, four-phonon scattering, the shift of frequencies with temperature or defects, which may matter more.

At 300 K S2 conducts 1.27, 0.852 and 0.245 W/(m K) along its conventional axes a, b and c. Half of its particle part comes from mean free paths under 4.7 nm, and grains of 30 nm would bring the mean down to 0.669 W/(m K).

The formula for the coherence counts beating within one layer, chain or molecular unit as flow, even where no force joins that unit to the next. So it can overstate the conductivity across weak bonds, and with it the mean, which the bar doesn't cover. With the force constants interpolated between the supercell's own wave vectors, S2 has imaginary modes down to 0.12i THz, which are left out of any sum that meets them. At q = (−2/41, 2/41, 3/41) in the conventional cell's reciprocal axes, interpolation gives 0.12i THz, and a supercell that holds that wave vector gives 0.17 THz. So that mode is an artefact of the interpolation. In S2 46% of the rms force at 600 K isn't harmonic, so its values at that temperature and above are rough. For Cl in S2 52% of the rms force isn't harmonic at 300 K, so that element's motion is rough from there. No separate long-range electric term is added to the phonons, so the splitting of longitudinal from transverse optical modes is missing at Γ and rough near it. The values are for a perfect crystal, and assume that the phase survives at each temperature.

Further known sources of error: the Lorentzian lines, which overstate the terms between branches; a numerical error that none of the above covers.

## Inelastic neutron scattering of polymorph S2

The phonons here are calculated in the learned interatomic potential that was used for the structure search.

A neutron that creates a phonon loses that phonon's energy, so the scattering at each momentum transfer Q maps the spectrum. For one mode of angular frequency ω and eigenvector e, the strength is |Σ b·exp(−Q·U·Q/2)·(Q·e)/√m|²·(n + 1)·ħ/(2ω). Σ runs over the primitive cell's N atoms, b is the natural element's coherent scattering length in pymatgen's table, U the atom's mean square displacement, m its mass and n the mode's occupation. The dynamical matrix is taken at Q with the atoms' positions in its phases, so e already holds the phase factor through which the atoms interfere. S(Q, E) is the sum of the strengths in an energy bin, averaged over the directions of Q, and divided by N and by the bin's width. Modes under 0.1 THz are left out.

### Polymorph S2

The phonons are the learned potential's, from a supercell of 1584 atoms. In each of 40 shells of Q, 0.25 1/Å thick, 100 vectors were drawn at random. The table gives S(Q, E) in thousandths of fm² per meV and atom, averaged over ranges of Q in 1/Å. Empty rows are skipped. Below the optical modes the scattering comes from few of the vectors, and is the least sure. Warming fills the low modes, but its thermal factor also weakens every one-phonon line, so the warm spectrum can lie under the cold one at high energies.

| Energy (meV) | 20 K, Q 0 to 2 | 20 K, Q 2 to 4 | 20 K, Q 4 to 6 | 20 K, Q 6 to 8 | 20 K, Q 8 to 10 | 300 K, Q 2 to 10 |
| --- | --- | --- | --- | --- | --- | --- |
| 0.0 to 2.1 | 3.9 | 110.4 | 191.0 | 277.5 | 429.9 | 700.6 |
| 2.1 to 4.2 | 23.5 | 231.2 | 483.5 | 869.7 | 1033.8 | 951.0 |
| 4.2 to 6.3 | 48.2 | 392.6 | 896.0 | 1583.0 | 2021.1 | 999.6 |
| 6.3 to 8.4 | 33.2 | 242.6 | 596.1 | 1033.3 | 1435.8 | 612.0 |
| 8.4 to 10.5 | 5.2 | 43.9 | 105.3 | 182.3 | 285.4 | 168.0 |
| 10.5 to 12.6 | 3.2 | 26.6 | 68.4 | 116.6 | 186.0 | 99.3 |
| 12.6 to 14.7 | 1.6 | 16.3 | 40.3 | 72.5 | 119.8 | 54.6 |
| 14.7 to 16.8 | 0.8 | 10.6 | 25.7 | 47.9 | 66.2 | 31.9 |
| 16.8 to 18.9 | 7.4 | 52.4 | 125.0 | 199.4 | 278.0 | 69.4 |
| 18.9 to 21.0 | 6.5 | 41.3 | 105.2 | 163.7 | 230.7 | 47.7 |
| 21.0 to 23.1 | 0.5 | 5.7 | 13.5 | 26.6 | 43.6 | 16.0 |
| 25.3 to 27.4 | 5.3 | 41.0 | 92.3 | 175.8 | 220.2 | 38.9 |
| 27.4 to 29.5 | 4.3 | 33.7 | 77.6 | 140.7 | 181.6 | 27.9 |
| 29.5 to 31.6 | 1.2 | 6.9 | 18.6 | 34.9 | 54.2 | 16.1 |
| 44.2 to 46.3 | 0.7 | 2.8 | 8.9 | 15.2 | 23.2 | 6.2 |
| 46.3 to 48.4 | 0.1 | 0.6 | 2.0 | 3.6 | 4.7 | 1.4 |
| 48.4 to 50.5 | 0.7 | 3.1 | 9.7 | 16.6 | 22.1 | 6.9 |
| 50.5 to 52.6 | 1.6 | 7.3 | 16.7 | 27.3 | 38.2 | 4.8 |
| 52.6 to 54.7 | 2.2 | 9.0 | 23.8 | 39.3 | 51.4 | 9.2 |
| 54.7 to 56.8 | 0.4 | 1.8 | 5.7 | 9.8 | 14.7 | 3.9 |
| 56.8 to 58.9 | 0.3 | 1.5 | 5.3 | 8.5 | 13.4 | 3.5 |
| 58.9 to 61.0 | 0.6 | 2.0 | 6.3 | 11.6 | 16.1 | 4.2 |
| 61.0 to 63.1 | 0.7 | 2.4 | 7.3 | 12.8 | 17.8 | 4.7 |
| 63.1 to 65.2 | 0.0 | 0.2 | 0.6 | 1.5 | 2.6 | 0.5 |
| 73.7 to 75.8 | 0.8 | 3.9 | 12.0 | 17.1 | 28.1 | 3.0 |
| 75.8 to 77.9 | 1.3 | 5.7 | 18.2 | 24.6 | 39.9 | 4.4 |
| 77.9 to 80.0 | 0.5 | 2.2 | 6.7 | 8.4 | 12.4 | 1.6 |
| 80.0 to 82.1 | 0.0 | 0.1 | 0.2 | 0.2 | 0.4 | 0.0 |

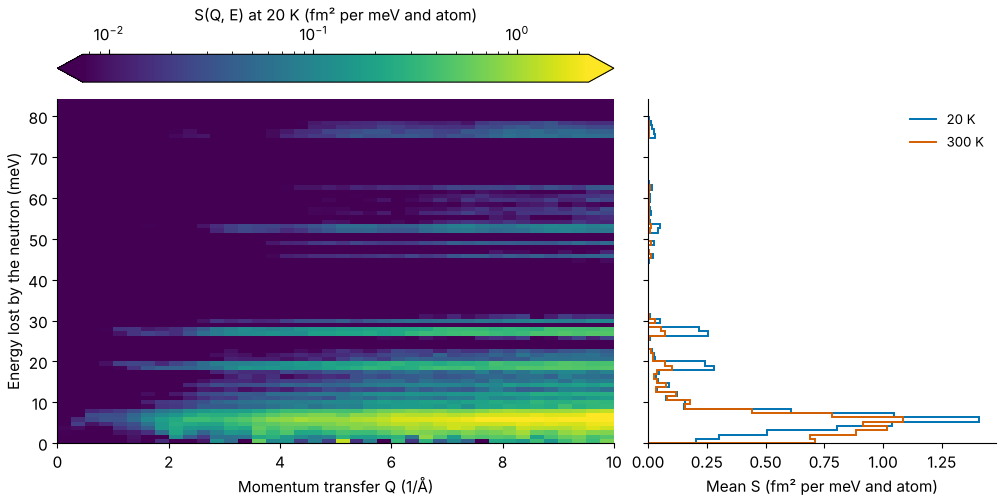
The coherent one-phonon scattering by a powder of S2 at 20 K (left, on a logarithmic scale), and its mean over Q from 2 to 10 1/Å at two temperatures (right). The speckle comes from sampling 100 vectors in each shell of Q.

These are the peaks of the mean spectrum at 20 K. A peak is a bin, 1.05 meV wide, that stands over three combined standard errors above the dip between it and any higher one. The search starts after the first bin that lies wholly above 0.1 THz, and at most the ten highest are listed.

| Energy (meV) | THz | S (fm² per meV and atom) | Standard error of S over ten batches of directions |
| --- | --- | --- | --- |
| 5.8 | 1.40 | 1.4096 | ±0.0127 |
| 12.1 | 2.93 | 0.1218 | ±0.0026 |
| 14.2 | 3.43 | 0.0884 | ±0.0024 |
| 18.4 | 4.45 | 0.2806 | ±0.0043 |
| 26.8 | 6.49 | 0.2571 | ±0.0026 |
| 30.0 | 7.25 | 0.0493 | ±0.0011 |
| 45.8 | 11.07 | 0.0225 | ±0.0005 |
| 48.9 | 11.83 | 0.0248 | ±0.0004 |
| 53.1 | 12.85 | 0.0528 | ±0.0011 |
| 75.2 | 18.19 | 0.0306 | ±0.0007 |

### Limits

As a test, six supercells were drawn from the harmonic phonons' own distribution of displacements, with zero-point motion. This is the rms force that the harmonic constants miss in them, as a share of the whole, at the first of 100, 300 and 600 K where it passes 40%. The test's supercell is smaller than the phonons', and has harmonic constants of its own. A large share need not shift an element's mean frequency much.

| T (K) | All atoms of S2 | Si | Cl | Se |
| --- | --- | --- | --- | --- |
| 300 | 34% | 24% | 52% | 19% |
| 600 | 46% | 30% | 67% | 28% |

The bars cover the sampling alone. Incoherent scattering, absorption, scattering by several phonons and the modes' widths are left out, as is which Q and E an instrument can reach. With the force constants interpolated between the supercell's own wave vectors, S2 has imaginary modes down to 0.12i THz, which are left out of any sum that meets them. At q = (−2/41, 2/41, 3/41) in the conventional cell's reciprocal axes, interpolation gives 0.12i THz, and a supercell that holds that wave vector gives 0.17 THz. So that mode is an artefact of the interpolation. In S2 46% of the rms force at 600 K isn't harmonic, so its values at that temperature and above are rough. For Cl in S2 52% of the rms force isn't harmonic at 300 K, so that element's motion is rough from there. No separate long-range electric term is added to the phonons, so the splitting of longitudinal from transverse optical modes is missing at Γ and rough near it.

## Powder patterns and thermal motion of polymorph S2

DFT here is VASP in r²SCAN+rVV10.

The phonons here are calculated in the learned interatomic potential that was used for the structure search.

A powder pattern is how a laboratory would recognise the phase. The lines' places follow from the cell by Bragg's law, λ = 2d sin θ, and their strengths from the structure factor F = Σ f·exp(−2π² g·U·g)·exp(2πi g·r), summed over the atoms. Here g is the reciprocal vector of length 1/d, r an atom's place, U its tensor of mean square displacements, and f its scattering strength. For X-rays f starts at the atomic number and falls with sin θ/λ, and for neutrons it's a fixed length, which doesn't grow with the atomic number. Both come from standard tables for neutral, natural atoms. The wavelength is set to λ = 1.5406 Å (copper Kα₁) throughout.

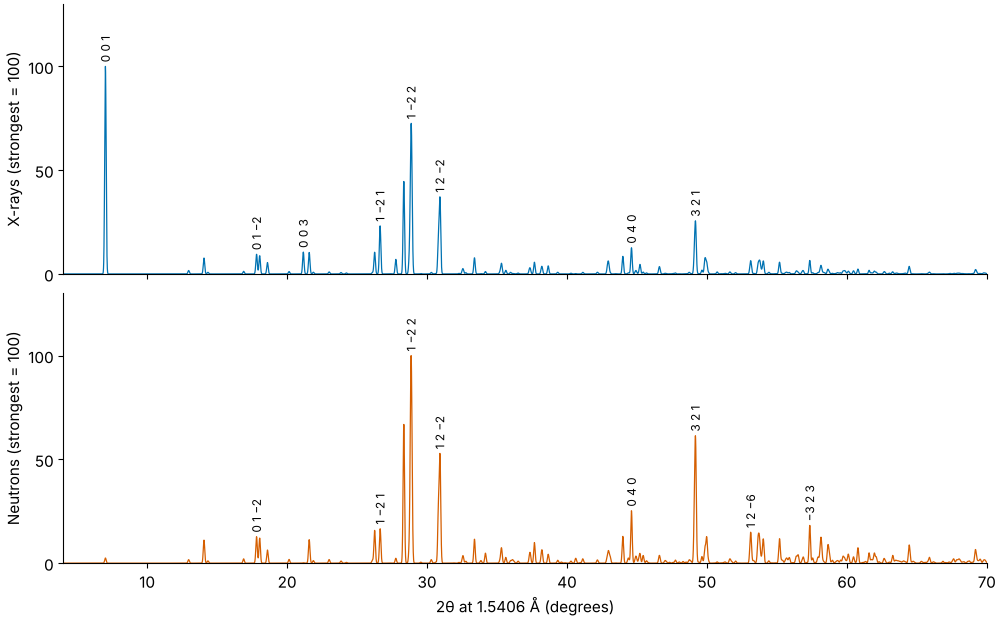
The calculated powder pattern of S2, for X-rays (top) and neutrons (bottom). Lines are given a full width of 0.12°, and some strong peaks are labelled, in the conventional cell of S2, by the reflection that adds the most at their top.

### Polymorph S2

DFT's static cell, in P1, has a = 6.201, b = 7.990 and c = 12.495 Å, with α = 89.9°, β = 81.5° and γ = 89.9°. The thermal strain comes from the learned potential's phonons in twelve strained cells. To first order it is the elastic compliance times Σ E·γ/V, where E is a mode's energy with its zero-point part, γ its Grüneisen tensor and V the volume. At 300 K that gives 0.60%, 1.61% and 1.84% along a, b and c. The cell then has a = 6.239, b = 8.119 and c = 12.725 Å, with α = 89.9°, β = 81.5° and γ = 90.0°, which is 4.1% larger in volume. The fractional coordinates are left as DFT's.

#### Thermal motion

An atom of mass m has U = Σ E·e·e*/(m·ω²), averaged over the mesh's wave vectors and summed over the branches, where E is a mode's energy with its zero-point part and e the atom's part of its eigenvector. These come from the learned potential's harmonic phonons, on a mesh of 12×10×6. A finite mesh misses a little of the longest waves' motion. At 300 K the distinct sites have the following, in Å², with B = 8π²U for the mean.

| Element and Wyckoff letter | x | y | z | Least U | Middle | Greatest | Mean U | B |
| --- | --- | --- | --- | --- | --- | --- | --- | --- |
| Si a | 0.6722 | 0.4038 | 0.4431 | 0.0138 | 0.0179 | 0.0228 | 0.0181 | 1.43 |
| Si a | 0.1721 | 0.1751 | 0.4449 | 0.0133 | 0.0180 | 0.0235 | 0.0183 | 1.44 |
| Si a | 0.7853 | 0.3968 | 0.9465 | 0.0280 | 0.0376 | 0.0437 | 0.0364 | 2.88 |
| Si a | 0.0987 | 0.8966 | 0.0724 | 0.0271 | 0.0376 | 0.0452 | 0.0366 | 2.89 |
| Si a | 0.4626 | 0.6748 | 0.5763 | 0.0137 | 0.0177 | 0.0235 | 0.0183 | 1.44 |
| Si a | 0.9619 | 0.9041 | 0.5787 | 0.0132 | 0.0181 | 0.0228 | 0.0181 | 1.43 |
| Cl a | 0.1599 | 0.8953 | 0.9088 | 0.0277 | 0.0730 | 0.0810 | 0.0606 | 4.78 |
| Cl a | 0.6544 | 0.1909 | 0.8872 | 0.0384 | 0.0524 | 0.0756 | 0.0554 | 4.38 |
| Cl a | 0.2301 | 0.6899 | 0.1307 | 0.0444 | 0.0539 | 0.0838 | 0.0607 | 4.79 |
| Cl a | 0.1117 | 0.3955 | 0.8995 | 0.0384 | 0.0595 | 0.0784 | 0.0588 | 4.64 |
| Cl a | 0.6551 | 0.6056 | 0.8903 | 0.0395 | 0.0459 | 0.0641 | 0.0498 | 3.93 |
| Cl a | 0.7731 | 0.8975 | 0.1213 | 0.0375 | 0.0667 | 0.0895 | 0.0646 | 5.10 |
| Cl a | 0.2317 | 0.1041 | 0.1284 | 0.0349 | 0.0477 | 0.0850 | 0.0559 | 4.41 |
| Cl a | 0.7203 | 0.3933 | 0.1100 | 0.0282 | 0.0718 | 0.0923 | 0.0641 | 5.06 |
| Se a | 0.5510 | 0.6585 | 0.3926 | 0.0185 | 0.0217 | 0.0268 | 0.0224 | 1.77 |
| Se a | 0.0482 | 0.9217 | 0.3954 | 0.0166 | 0.0210 | 0.0284 | 0.0220 | 1.74 |
| Se a | 0.5843 | 0.4205 | 0.6264 | 0.0185 | 0.0218 | 0.0256 | 0.0220 | 1.74 |
| Se a | 0.0853 | 0.1577 | 0.6286 | 0.0166 | 0.0208 | 0.0291 | 0.0222 | 1.75 |
| Se a | 0.6004 | 0.9045 | 0.6500 | 0.0136 | 0.0181 | 0.0338 | 0.0218 | 1.73 |
| Se a | 0.1021 | 0.6723 | 0.6488 | 0.0134 | 0.0198 | 0.0312 | 0.0215 | 1.69 |
| Se a | 0.0338 | 0.4057 | 0.3723 | 0.0136 | 0.0197 | 0.0332 | 0.0222 | 1.75 |
| Se a | 0.5331 | 0.1727 | 0.3723 | 0.0137 | 0.0181 | 0.0323 | 0.0214 | 1.69 |

| T (K) | Mean U of Si | Mean U of Cl | Mean U of Se |
| --- | --- | --- | --- |
| 0 | 0.0030 | 0.0061 | 0.0024 |
| 100 | 0.0089 | 0.0205 | 0.0077 |
| 200 | 0.0165 | 0.0395 | 0.0148 |
| 300 | 0.0243 | 0.0587 | 0.0219 |
| 400 | 0.0321 | 0.0781 | 0.0291 |
| 600 | 0.0479 | 0.1169 | 0.0436 |
| 900 | 0.0717 | 0.1752 | 0.0653 |

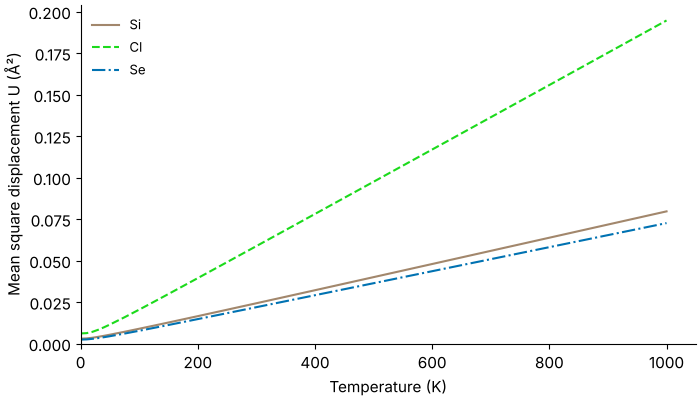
The harmonic mean square displacement along one direction in S2, averaged over directions and over each element's atoms. What remains at 0 K is zero-point motion.

#### The strongest X-ray line, worked through

For 0 0 1, d = 12.5864 Å, so 2θ = 7.02° and sin θ/λ = 0.0397 per Å. Each element's sum is over its atoms in the calculated cell of 22, and holds their phases and thermal factors.

| Element | f (electrons) | Sum, real part | Imaginary part |
| --- | --- | --- | --- |
| Si | 13.63 | −1.799 | −0.137 |
| Cl | 16.69 | 6.009 | 0.361 |
| Se | 33.54 | −5.518 | −0.375 |

Adding f times each sum gives |F| = 109.6 electrons. The line's strength is |F|² times the number of equivalent reflections, 2, times the Lorentz and polarisation factor (1 + cos²2θ)/(sin²θ·cos θ) = 531.0. Neutrons have the same form without the factor 1 + cos²2θ.

#### Lines

From 2θ = 3.1° to 70°, 176 distinct reflections reach 1% of the strongest for X-rays or for neutrons. These are the 150 strongest. Reflections that overlap are listed apart.

| h k l | d (Å) | 2θ (°) | Equivalents | X-ray F (electrons) | X-ray strength (strongest = 100) | Neutron F (fm) | Neutron strength (strongest = 100) |
| --- | --- | --- | --- | --- | --- | --- | --- |
| 0 0 1 | 12.5864 | 7.02 | 2 | 109.6 | 100.0 | 6.1 | 3.7 |
| 0 0 2 | 6.2932 | 14.06 | 2 | 61.2 | 7.7 | 25.8 | 16.6 |
| 1 0 0 | 6.1707 | 14.34 | 2 | 19.8 | 0.8 | 8.3 | 1.6 |
| 1 0 −1 | 5.2435 | 16.90 | 2 | 29.8 | 1.3 | 13.3 | 3.1 |
| 0 1 2 | 4.9777 | 17.80 | 2 | 62.4 | 4.9 | 25.1 | 9.9 |
| 0 1 −2 | 4.9700 | 17.83 | 2 | 62.5 | 4.9 | 25.2 | 9.9 |
| 1 1 0 | 4.9138 | 18.04 | 2 | 70.4 | 6.1 | 28.3 | 12.3 |
| 1 −1 0 | 4.9115 | 18.05 | 2 | 47.0 | 2.7 | 19.5 | 5.8 |
| 1 −1 1 | 4.7672 | 18.60 | 2 | 67.6 | 5.3 | 25.3 | 9.2 |
| −1 1 1 | 4.4052 | 20.14 | 2 | 34.2 | 1.1 | 14.1 | 2.5 |
| 0 0 3 | 4.1955 | 21.16 | 2 | 109.0 | 10.5 | 5.0 | 0.3 |
| 1 1 2 | 4.1166 | 21.57 | 2 | 88.3 | 6.6 | 31.6 | 10.8 |
| 1 0 −2 | 4.1133 | 21.59 | 2 | 30.0 | 0.8 | 12.7 | 1.7 |
| 1 −1 2 | 4.1109 | 21.60 | 2 | 62.8 | 3.3 | 21.4 | 5.0 |
| 0 2 0 | 4.0593 | 21.88 | 2 | 31.7 | 0.8 | 13.2 | 1.8 |
| 0 2 −1 | 3.8615 | 23.01 | 2 | 26.6 | 0.5 | 12.0 | 1.4 |
| 1 2 0 | 3.3920 | 26.25 | 2 | 93.9 | 5.0 | 40.0 | 11.8 |
| 1 −1 3 | 3.3909 | 26.26 | 2 | 40.0 | 0.9 | 13.6 | 1.4 |
| 1 −2 0 | 3.3905 | 26.26 | 2 | 88.2 | 4.4 | 37.0 | 10.1 |
| 1 2 1 | 3.3452 | 26.63 | 2 | 131.7 | 9.5 | 29.7 | 6.4 |
| 1 −2 1 | 3.3413 | 26.66 | 2 | 164.2 | 14.7 | 51.8 | 19.3 |
| −1 2 1 | 3.2102 | 27.77 | 2 | 86.1 | 3.7 | 19.5 | 2.5 |
| 1 2 −1 | 3.2094 | 27.77 | 2 | 81.8 | 3.3 | 12.2 | 1.0 |
| 0 0 4 | 3.1466 | 28.34 | 2 | 304.9 | 44.5 | 125.0 | 100.0 |
| 2 0 1 | 3.1043 | 28.73 | 2 | 122.8 | 7.0 | 41.5 | 10.7 |
| 1 2 2 | 3.0943 | 28.83 | 2 | 276.0 | 35.2 | 111.6 | 77.1 |
| 1 −2 2 | 3.0894 | 28.88 | 2 | 254.7 | 29.8 | 100.9 | 62.9 |
| 2 0 0 | 3.0853 | 28.92 | 2 | 233.3 | 25.0 | 84.4 | 43.8 |
| 2 0 2 | 2.9474 | 30.30 | 2 | 42.2 | 0.7 | 21.2 | 2.5 |
| 2 0 −1 | 2.8994 | 30.81 | 2 | 204.3 | 16.7 | 82.3 | 37.0 |
| −1 2 2 | 2.8903 | 30.91 | 2 | 206.1 | 16.9 | 79.7 | 34.5 |
| 1 2 −2 | 2.8882 | 30.94 | 2 | 221.1 | 19.4 | 88.2 | 42.2 |
| 1 2 3 | 2.7509 | 32.52 | 2 | 56.0 | 1.1 | 19.6 | 1.9 |
| 1 −2 3 | 2.7462 | 32.58 | 2 | 72.4 | 1.9 | 29.5 | 4.3 |
| 2 0 3 | 2.6814 | 33.39 | 2 | 152.1 | 7.8 | 60.5 | 17.2 |
| 2 0 −2 | 2.6217 | 34.17 | 2 | 60.1 | 1.2 | 40.0 | 7.2 |
| 2 1 3 | 2.5472 | 35.20 | 2 | 46.8 | 0.7 | 18.3 | 1.4 |
| −1 2 3 | 2.5400 | 35.31 | 2 | 106.0 | 3.3 | 43.1 | 7.9 |
| 1 2 −3 | 2.5375 | 35.34 | 2 | 80.8 | 1.9 | 29.0 | 3.6 |
| 1 1 −4 | 2.5180 | 35.63 | 2 | 42.6 | 0.5 | 22.1 | 2.0 |
| 0 0 5 | 2.5173 | 35.64 | 2 | 59.5 | 1.0 | 18.0 | 1.3 |
| −2 1 2 | 2.4951 | 35.97 | 2 | 45.4 | 0.6 | 18.6 | 1.4 |
| 0 3 −2 | 2.4846 | 36.12 | 2 | 20.5 | 0.1 | 18.1 | 1.3 |
| 1 2 4 | 2.4079 | 37.31 | 2 | 80.5 | 1.7 | 28.6 | 3.1 |
| −1 3 1 | 2.4050 | 37.36 | 2 | 16.2 | 0.1 | 19.1 | 1.4 |
| 1 3 −1 | 2.4045 | 37.37 | 2 | 19.1 | 0.1 | 18.8 | 1.3 |
| 1 −2 4 | 2.4039 | 37.38 | 2 | 79.5 | 1.7 | 28.5 | 3.1 |
| 2 0 4 | 2.3858 | 37.67 | 2 | 146.8 | 5.6 | 62.5 | 14.7 |
| 1 3 2 | 2.3556 | 38.18 | 2 | 77.0 | 1.5 | 34.2 | 4.3 |
| 1 −3 2 | 2.3524 | 38.23 | 2 | 88.2 | 1.9 | 39.6 | 5.8 |
| 2 0 −3 | 2.3272 | 38.66 | 2 | 126.3 | 3.9 | 42.2 | 6.4 |
| 2 −1 4 | 2.2881 | 39.35 | 2 | 48.7 | 0.6 | 21.7 | 1.6 |
| −1 2 4 | 2.2199 | 40.61 | 2 | 21.5 | 0.1 | 23.7 | 1.8 |
| 1 2 −4 | 2.2176 | 40.65 | 2 | 18.3 | 0.1 | 21.2 | 1.5 |
| 1 3 3 | 2.1932 | 41.12 | 2 | 58.6 | 0.7 | 30.3 | 2.9 |
| −1 1 5 | 2.1413 | 42.17 | 2 | 56.7 | 0.6 | 24.7 | 1.9 |
| 2 0 5 | 2.1087 | 42.85 | 2 | 42.6 | 0.4 | 25.7 | 2.0 |
| 1 2 5 | 2.1062 | 42.91 | 2 | 132.3 | 3.4 | 32.4 | 3.1 |
| 1 −2 5 | 2.1029 | 42.98 | 2 | 151.2 | 4.4 | 49.4 | 7.3 |
| 0 0 6 | 2.0977 | 43.09 | 2 | 51.8 | 0.5 | 38.4 | 4.4 |
| 2 0 −4 | 2.0566 | 43.99 | 2 | 213.6 | 8.3 | 81.1 | 18.8 |
| 2 −3 1 | 2.0390 | 44.39 | 2 | 51.2 | 0.5 | 30.8 | 2.7 |
| 0 4 0 | 2.0296 | 44.61 | 2 | 265.8 | 12.5 | 116.2 | 37.6 |
| 1 1 6 | 2.0174 | 44.89 | 2 | 70.8 | 0.9 | 29.9 | 2.5 |
| 1 −1 6 | 2.0157 | 44.93 | 2 | 58.2 | 0.6 | 22.2 | 1.4 |
| 3 −1 1 | 2.0140 | 44.97 | 2 | 45.9 | 0.4 | 23.7 | 1.5 |
| 1 3 4 | 2.0073 | 45.13 | 2 | 41.4 | 0.3 | 28.4 | 2.2 |
| 0 4 1 | 2.0042 | 45.20 | 2 | 112.3 | 2.2 | 26.2 | 1.9 |
| 1 −3 4 | 2.0038 | 45.22 | 2 | 51.3 | 0.5 | 33.3 | 3.0 |
| 0 4 −1 | 2.0032 | 45.23 | 2 | 108.5 | 2.0 | 24.2 | 1.6 |
| 2 3 2 | 1.9946 | 45.44 | 2 | 63.2 | 0.7 | 36.7 | 3.6 |
| −1 2 5 | 1.9482 | 46.58 | 2 | 112.9 | 2.0 | 36.1 | 3.4 |
| 1 2 −5 | 1.9462 | 46.63 | 2 | 110.6 | 2.0 | 34.2 | 3.0 |
| 2 −3 3 | 1.9034 | 47.75 | 2 | 53.3 | 0.4 | 26.8 | 1.8 |
| 2 0 6 | 1.8675 | 48.72 | 2 | 71.1 | 0.7 | 26.0 | 1.6 |
| 1 2 6 | 1.8537 | 49.11 | 2 | 234.5 | 7.8 | 113.6 | 30.5 |
| −1 1 6 | 1.8528 | 49.13 | 2 | 64.1 | 0.6 | 26.0 | 1.6 |
| 1 1 −6 | 1.8518 | 49.16 | 2 | 80.9 | 0.9 | 35.3 | 2.9 |
| 3 2 1 | 1.8512 | 49.18 | 2 | 232.4 | 7.7 | 105.7 | 26.4 |
| 1 −2 6 | 1.8511 | 49.18 | 2 | 216.5 | 6.7 | 102.8 | 24.9 |
| 3 −2 1 | 1.8501 | 49.21 | 2 | 245.3 | 8.5 | 114.1 | 30.7 |
| 3 2 0 | 1.8351 | 49.64 | 2 | 91.3 | 1.2 | 39.4 | 3.6 |
| 0 4 3 | 1.8282 | 49.84 | 2 | 97.7 | 1.3 | 21.5 | 1.1 |
| 3 2 2 | 1.8279 | 49.85 | 2 | 153.4 | 3.2 | 53.8 | 6.7 |
| 3 −2 2 | 1.8265 | 49.89 | 2 | 133.4 | 2.4 | 36.0 | 3.0 |
| 0 4 −3 | 1.8259 | 49.91 | 2 | 99.4 | 1.4 | 22.1 | 1.1 |
| 2 0 −5 | 1.8232 | 49.98 | 2 | 187.2 | 4.8 | 86.6 | 17.2 |
| 3 2 3 | 1.7695 | 51.61 | 2 | 65.4 | 0.5 | 27.6 | 1.7 |
| 3 −2 3 | 1.7678 | 51.67 | 2 | 66.6 | 0.6 | 29.1 | 1.8 |
| −1 2 6 | 1.7235 | 53.09 | 2 | 171.9 | 3.5 | 74.8 | 11.7 |
| 1 2 −6 | 1.7218 | 53.15 | 2 | 181.8 | 3.9 | 82.3 | 14.1 |
| −1 3 5 | 1.7170 | 53.31 | 2 | 40.0 | 0.2 | 26.1 | 1.4 |
| 0 4 4 | 1.7068 | 53.65 | 2 | 187.7 | 4.1 | 85.2 | 14.9 |
| 0 4 −4 | 1.7044 | 53.74 | 2 | 186.9 | 4.1 | 85.2 | 14.8 |
| −3 2 2 | 1.7023 | 53.81 | 2 | 126.0 | 1.8 | 32.1 | 2.1 |
| 3 2 −2 | 1.7023 | 53.81 | 2 | 132.7 | 2.0 | 39.6 | 3.2 |
| 2 4 1 | 1.6995 | 53.91 | 2 | 80.3 | 0.7 | 28.3 | 1.6 |
| 2 −4 1 | 1.6981 | 53.95 | 2 | 92.6 | 1.0 | 39.0 | 3.1 |
| 2 4 0 | 1.6960 | 54.02 | 2 | 178.7 | 3.7 | 75.9 | 11.7 |
| 2 −4 0 | 1.6953 | 54.05 | 2 | 146.2 | 2.4 | 50.4 | 5.1 |
| 2 0 7 | 1.6639 | 55.16 | 2 | 122.9 | 1.7 | 52.4 | 5.4 |
| 2 4 −1 | 1.6628 | 55.19 | 2 | 124.0 | 1.7 | 42.9 | 3.6 |
| −2 4 1 | 1.6627 | 55.20 | 2 | 153.2 | 2.6 | 67.3 | 8.9 |
| 0 3 6 | 1.6592 | 55.32 | 2 | 45.2 | 0.2 | 27.9 | 1.5 |
| 0 3 −6 | 1.6567 | 55.42 | 2 | 48.8 | 0.3 | 30.1 | 1.8 |
| 1 3 6 | 1.6515 | 55.61 | 2 | 69.8 | 0.5 | 31.4 | 1.9 |
| 1 −3 6 | 1.6487 | 55.71 | 2 | 72.2 | 0.6 | 33.0 | 2.1 |
| 1 −2 7 | 1.6436 | 55.89 | 2 | 70.5 | 0.5 | 37.2 | 2.6 |
| 2 1 7 | 1.6305 | 56.38 | 2 | 88.2 | 0.8 | 37.9 | 2.7 |
| 2 0 −6 | 1.6268 | 56.52 | 2 | 74.6 | 0.6 | 52.0 | 5.1 |
| 2 4 3 | 1.6194 | 56.80 | 2 | 99.9 | 1.0 | 29.9 | 1.7 |
| 2 −4 3 | 1.6172 | 56.89 | 2 | 113.4 | 1.3 | 46.1 | 4.0 |
| −3 2 3 | 1.6055 | 57.34 | 2 | 182.0 | 3.3 | 87.0 | 13.9 |
| 3 2 −3 | 1.6052 | 57.36 | 2 | 173.4 | 3.0 | 80.4 | 11.9 |
| 3 3 −1 | 1.6002 | 57.55 | 2 | 59.5 | 0.4 | 35.1 | 2.3 |
| −3 3 1 | 1.5999 | 57.56 | 2 | 49.6 | 0.2 | 28.5 | 1.5 |
| 3 3 3 | 1.5909 | 57.92 | 2 | 72.2 | 0.5 | 43.0 | 3.4 |
| 3 −3 3 | 1.5891 | 57.99 | 2 | 58.8 | 0.3 | 34.8 | 2.2 |
| 3 2 5 | 1.5861 | 58.11 | 2 | 157.5 | 2.4 | 75.4 | 10.2 |
| 3 −2 5 | 1.5844 | 58.18 | 2 | 165.4 | 2.7 | 81.3 | 11.9 |
| 0 0 8 | 1.5733 | 58.63 | 2 | 124.5 | 1.5 | 62.9 | 7.0 |
| 0 5 2 | 1.5728 | 58.65 | 2 | 74.0 | 0.5 | 46.6 | 3.9 |
| 0 5 −2 | 1.5716 | 58.70 | 2 | 73.1 | 0.5 | 46.2 | 3.8 |
| 1 5 0 | 1.5704 | 58.75 | 2 | 68.2 | 0.4 | 43.6 | 3.4 |
| 1 −5 1 | 1.5649 | 58.97 | 2 | 54.0 | 0.3 | 31.4 | 1.7 |
| 1 3 −6 | 1.5554 | 59.37 | 2 | 66.8 | 0.4 | 28.1 | 1.4 |
| −1 5 1 | 1.5512 | 59.55 | 2 | 48.0 | 0.2 | 31.6 | 1.7 |
| 2 4 4 | 1.5471 | 59.72 | 2 | 115.3 | 1.2 | 50.9 | 4.5 |
| 2 −4 4 | 1.5447 | 59.82 | 2 | 94.8 | 0.8 | 31.6 | 1.7 |
| −1 2 7 | 1.5386 | 60.09 | 2 | 78.3 | 0.6 | 38.4 | 2.5 |
| 2 3 6 | 1.5383 | 60.10 | 2 | 71.5 | 0.5 | 40.6 | 2.8 |
| −2 4 3 | 1.5300 | 60.46 | 2 | 94.8 | 0.8 | 36.7 | 2.3 |
| 2 4 −3 | 1.5292 | 60.49 | 2 | 94.1 | 0.8 | 37.2 | 2.4 |
| 4 0 3 | 1.5224 | 60.79 | 2 | 162.9 | 2.3 | 81.0 | 11.0 |
| 4 0 −1 | 1.5047 | 61.59 | 2 | 142.6 | 1.7 | 66.9 | 7.4 |
| 3 2 −4 | 1.5012 | 61.74 | 2 | 61.3 | 0.3 | 32.8 | 1.8 |
| 4 1 3 | 1.4966 | 61.95 | 2 | 85.3 | 0.6 | 45.6 | 3.4 |
| 4 −1 3 | 1.4960 | 61.98 | 2 | 83.0 | 0.6 | 44.5 | 3.2 |
| 2 0 8 | 1.4935 | 62.10 | 2 | 98.5 | 0.8 | 51.4 | 4.3 |
| 3 2 6 | 1.4817 | 62.65 | 2 | 102.8 | 0.9 | 42.5 | 2.9 |
| 2 −1 8 | 1.4684 | 63.28 | 2 | 89.2 | 0.6 | 44.3 | 3.1 |
| −2 4 4 | 1.4451 | 64.42 | 2 | 149.6 | 1.7 | 56.4 | 4.9 |
| 2 4 −4 | 1.4441 | 64.47 | 2 | 173.8 | 2.3 | 76.0 | 8.9 |
| 2 −3 7 | 1.4163 | 65.90 | 2 | 83.5 | 0.5 | 43.3 | 2.8 |
| 1 5 −4 | 1.3837 | 67.65 | 2 | 53.6 | 0.2 | 36.9 | 2.0 |
| −2 5 2 | 1.3806 | 67.83 | 2 | 52.9 | 0.2 | 30.8 | 1.4 |
| 3 2 7 | 1.3787 | 67.93 | 2 | 54.5 | 0.2 | 32.6 | 1.5 |
| 3 −2 7 | 1.3773 | 68.01 | 2 | 58.1 | 0.2 | 35.2 | 1.8 |
| −2 4 5 | 1.3569 | 69.18 | 2 | 153.8 | 1.6 | 75.8 | 8.0 |
| 2 4 −5 | 1.3558 | 69.25 | 2 | 122.5 | 1.0 | 49.6 | 3.4 |

### Limits

As a test, six supercells were drawn from the harmonic phonons' own distribution of displacements, with zero-point motion. This is the rms force that the harmonic constants miss in them, as a share of the whole, at the first of 100, 300 and 600 K where it passes 40%. The test's supercell is smaller than the phonons', and has harmonic constants of its own. A large share need not shift an element's mean frequency much.

| T (K) | All atoms of S2 | Si | Cl | Se |
| --- | --- | --- | --- | --- |
| 300 | 34% | 24% | 52% | 19% |
| 600 | 46% | 30% | 67% | 28% |

Texture, absorption, anomalous scattering and diffuse scattering are left out. With the force constants interpolated between the supercell's own wave vectors, S2 has imaginary modes down to 0.12i THz, which are left out of any sum that meets them. At q = (−2/41, 2/41, 3/41) in the conventional cell's reciprocal axes, interpolation gives 0.12i THz, and a supercell that holds that wave vector gives 0.17 THz. So that mode is an artefact of the interpolation. In S2 46% of the rms force at 600 K isn't harmonic, so its values at that temperature and above are rough. For Cl in S2 52% of the rms force isn't harmonic at 300 K, so that element's motion is rough from there. No separate long-range electric term is added to the phonons, so the splitting of longitudinal from transverse optical modes is missing at Γ and rough near it.

## Local structure and the atoms' vibrations of polymorph S2

The phonons here are calculated in the learned interatomic potential that was used for the structure search.

Total scattering and X-ray absorption fine structure see distances between atoms, blurred by vibration. Neighbours tend to move together, so the blur is less than their separate motions would give. For two atoms joined by the unit vector d, the mean square relative displacement is σ² = d·U₁·d + d·U₂·d − 2⟨(d·u₁)(d·u₂)⟩, where U is an atom's own mean square displacement and the last term is summed over all the phonons with their phases.

### Polymorph S2

The phonons are the learned potential's, from a supercell of 1584 atoms and a mesh of 12×10×6 wave vectors. Distances are those of its static structure, with no thermal expansion.

#### Near contacts

Each row is a set of contacts that symmetry makes equal, in the first shell of its two elements. Two elements are listed if their shortest distance is within 1.25 times the larger of their nearest-neighbour distances. A shell ends at the widest gap in their distances that begins within 1.35 times the shortest. σ² is in Å². The last column is the share of the two atoms' separate motion at 300 K that their moving together removes.

| Pair | Length (Å) | In the primitive cell | σ² at 20 K | σ² at 100 K | σ² at 200 K | σ² at 300 K | σ² at 450 K | σ² at 600 K | Correlation |
| --- | --- | --- | --- | --- | --- | --- | --- | --- | --- |
| Si–Cl | 2.013 | 1 | 0.0018 | 0.0018 | 0.0019 | 0.0021 | 0.0025 | 0.0031 | 97% |
| Si–Cl | 2.014 | 1 | 0.0018 | 0.0018 | 0.0019 | 0.0021 | 0.0026 | 0.0031 | 97% |
| Si–Cl | 2.014 | 1 | 0.0018 | 0.0018 | 0.0019 | 0.0021 | 0.0026 | 0.0031 | 97% |
| Si–Cl | 2.014 | 1 | 0.0018 | 0.0018 | 0.0019 | 0.0021 | 0.0026 | 0.0031 | 96% |
| Si–Cl | 2.015 | 1 | 0.0018 | 0.0018 | 0.0019 | 0.0021 | 0.0026 | 0.0031 | 96% |
| Si–Cl | 2.015 | 1 | 0.0018 | 0.0018 | 0.0019 | 0.0021 | 0.0026 | 0.0031 | 98% |
| Si–Cl | 2.016 | 1 | 0.0018 | 0.0018 | 0.0019 | 0.0021 | 0.0026 | 0.0031 | 97% |
| Si–Cl | 2.016 | 1 | 0.0018 | 0.0018 | 0.0019 | 0.0021 | 0.0026 | 0.0031 | 97% |
| Si–Se | 2.267 | 1 | 0.0020 | 0.0020 | 0.0023 | 0.0028 | 0.0037 | 0.0048 | 93% |
| Si–Se | 2.268 | 1 | 0.0020 | 0.0020 | 0.0023 | 0.0028 | 0.0038 | 0.0048 | 92% |
| Si–Se | 2.269 | 1 | 0.0020 | 0.0020 | 0.0023 | 0.0028 | 0.0038 | 0.0048 | 93% |
| Si–Se | 2.271 | 1 | 0.0020 | 0.0021 | 0.0024 | 0.0029 | 0.0038 | 0.0048 | 92% |
| Si–Se | 2.271 | 1 | 0.0020 | 0.0020 | 0.0023 | 0.0028 | 0.0037 | 0.0047 | 94% |
| Si–Se | 2.272 | 1 | 0.0020 | 0.0020 | 0.0023 | 0.0028 | 0.0037 | 0.0047 | 94% |
| Si–Se | 2.275 | 1 | 0.0020 | 0.0020 | 0.0023 | 0.0028 | 0.0037 | 0.0047 | 92% |
| Si–Se | 2.276 | 1 | 0.0020 | 0.0021 | 0.0024 | 0.0029 | 0.0038 | 0.0048 | 90% |
| Si–Se | 2.276 | 1 | 0.0020 | 0.0020 | 0.0023 | 0.0029 | 0.0038 | 0.0048 | 94% |
| Si–Se | 2.276 | 1 | 0.0020 | 0.0020 | 0.0023 | 0.0028 | 0.0038 | 0.0048 | 90% |
| Si–Se | 2.276 | 1 | 0.0020 | 0.0020 | 0.0023 | 0.0028 | 0.0037 | 0.0047 | 93% |
| Si–Se | 2.277 | 1 | 0.0020 | 0.0021 | 0.0024 | 0.0029 | 0.0038 | 0.0048 | 94% |
| Si–Se | 2.277 | 1 | 0.0020 | 0.0020 | 0.0023 | 0.0028 | 0.0038 | 0.0048 | 92% |
| Si–Se | 2.277 | 1 | 0.0020 | 0.0021 | 0.0024 | 0.0029 | 0.0038 | 0.0048 | 90% |
| Si–Se | 2.278 | 1 | 0.0020 | 0.0021 | 0.0024 | 0.0029 | 0.0038 | 0.0048 | 90% |
| Si–Se | 2.279 | 1 | 0.0020 | 0.0021 | 0.0023 | 0.0028 | 0.0038 | 0.0048 | 92% |

Where a shell is narrow, a measurement sees its thermal σ² and the static variance of its lengths added together. By kind, and split at any gap of over 0.2 Å, these are:

| Pair | Contacts in the primitive cell | Mean length (Å) | Static variance (Å²) | Thermal σ² at 20 K (Å²) | At 300 K | Range of lengths (Å) | Range of σ² at 300 K |
| --- | --- | --- | --- | --- | --- | --- | --- |
| Si–Cl | 8 | 2.015 | 0.0000 | 0.0018 | 0.0021 | 2.013 to 2.016 | 0.0021 to 0.0021 |
| Si–Se | 16 | 2.274 | 0.0000 | 0.0020 | 0.0028 | 2.267 to 2.279 | 0.0028 to 0.0029 |

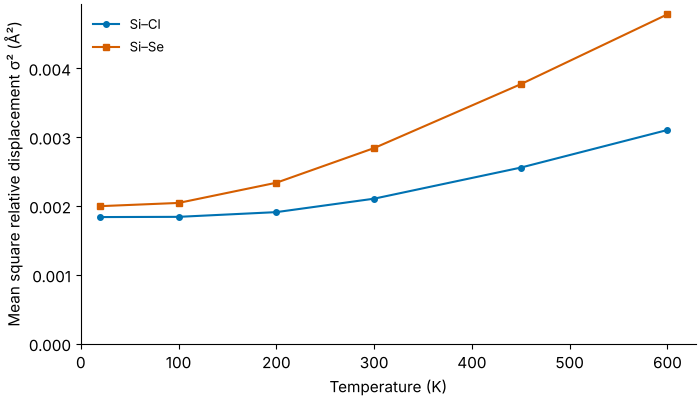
The mean σ² of each kind of near contact in S2. A stiff bond has a small value that rises slowly.

#### Pair distribution

Every pair within 13.5 Å adds a Gaussian of variance σ² at its distance. With ρᵢⱼ(r) the pairs of two elements per Å and per atom, each counted from both of its atoms, ρ the atoms per Å³ and w an element's weight, G(r) = Σ wᵢ·wⱼ·ρᵢⱼ(r)/(⟨w⟩²·r) − 4πr·ρ. Here ρ = 1/27.278. For X-rays w is taken as the atomic number, and for neutrons it is the natural element's scattering length in pymatgen's table. At 300 K, in 1/Å²:

| r (Å) | X-rays | neutrons |
| --- | --- | --- |
| 1.20 | −0.55 | −0.55 |
| 1.30 | −0.60 | −0.60 |
| 1.40 | −0.64 | −0.64 |
| 1.50 | −0.69 | −0.69 |
| 1.60 | −0.74 | −0.74 |
| 1.70 | −0.78 | −0.78 |
| 1.80 | −0.83 | −0.83 |
| 1.90 | −0.81 | −0.77 |
| 2.00 | 0.51 | 1.19 |
| 2.10 | −0.69 | −0.57 |
| 2.20 | 0.79 | 0.10 |
| 2.30 | 2.93 | 1.40 |
| 2.40 | −0.84 | −0.94 |
| 2.50 | −1.15 | −1.15 |
| 2.60 | −1.20 | −1.20 |
| 2.70 | −1.24 | −1.24 |
| 2.80 | −1.25 | −1.25 |
| 2.90 | −1.20 | −1.22 |
| 3.00 | −1.29 | −1.27 |
| 3.10 | −1.28 | −1.06 |
| 3.20 | −0.83 | 0.24 |
| 3.30 | −0.36 | 1.37 |
| 3.40 | 0.00 | 0.66 |
| 3.50 | 1.54 | 0.93 |
| 3.60 | 2.41 | 1.54 |
| 3.70 | 2.86 | 1.96 |
| 3.80 | 3.41 | 2.31 |
| 3.90 | 2.98 | 2.06 |
| 4.00 | 1.50 | 1.19 |
| 4.10 | 0.57 | 0.54 |
| 4.20 | 0.16 | 0.16 |
| 4.30 | −0.11 | −0.13 |
| 4.40 | −0.23 | −0.29 |
| 4.50 | −0.25 | −0.36 |
| 4.60 | −0.31 | −0.44 |
| 4.70 | −0.47 | −0.58 |
| 4.80 | −0.82 | −0.84 |
| 4.90 | −1.13 | −1.06 |
| 5.00 | −1.22 | −1.11 |
| 5.10 | −1.22 | −1.09 |
| 5.20 | −1.18 | −1.04 |
| 5.30 | −1.04 | −0.95 |
| 5.40 | −0.73 | −0.76 |
| 5.50 | −0.28 | −0.49 |
| 5.60 | −0.11 | −0.37 |
| 5.70 | −0.37 | −0.48 |
| 5.80 | −0.63 | −0.54 |
| 5.90 | −0.61 | −0.38 |
| 6.00 | −0.25 | −0.02 |
| 6.10 | 0.28 | 0.45 |
| 6.20 | 0.61 | 0.79 |
| 6.30 | 0.65 | 0.91 |
| 6.40 | 0.87 | 1.03 |
| 6.50 | 1.39 | 1.24 |
| 6.60 | 1.75 | 1.35 |
| 6.70 | 1.58 | 1.21 |
| 6.80 | 1.07 | 0.90 |
| 6.90 | 0.45 | 0.53 |
| 7.00 | 0.06 | 0.27 |
| 7.10 | 0.02 | 0.16 |
| 7.20 | 0.11 | 0.13 |
| 7.30 | 0.11 | 0.07 |
| 7.40 | −0.03 | −0.03 |
| 7.50 | −0.22 | −0.15 |
| 7.60 | −0.31 | −0.21 |
| 7.70 | −0.16 | −0.13 |
| 7.80 | 0.07 | 0.00 |
| 7.90 | 0.05 | −0.03 |
| 8.00 | −0.26 | −0.24 |

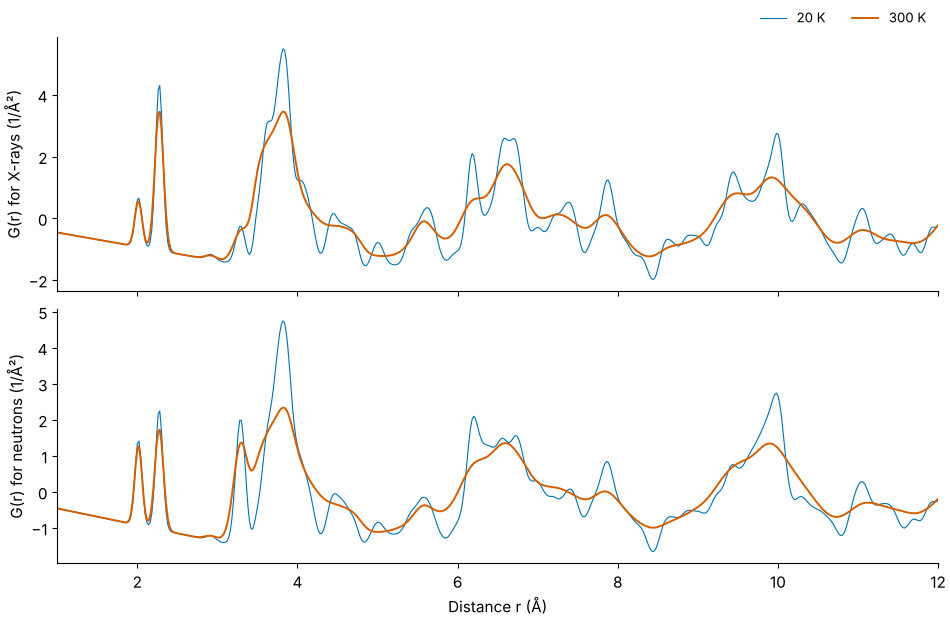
The reduced pair distribution function of S2 at 20 and 300 K, weighted for X-rays and for neutrons. The peaks' widths come from harmonic vibration alone, with no instrument's blur.

#### Kinetic energies and isotopes

An atom's kinetic energy K is half of its share of every mode's energy, and its mean force constant is its mass times its mean square angular frequency. K exceeds the classical 3kT/2 by an amount that, when hot, goes as the force constant over the mass, so among one element's sites the stiffest draws the heavy isotopes most. Modes too soft to count elsewhere are given their classical energy here. For a nominal isotope one unit heavier than the element's mean mass m, whether or not it has one, ln β = (K/kT − 3/2)/(m + 1), to first order in the mass. For the first site below at 300 K that is (50.202/25.852 − 1.5)/(28.09 + 1) = 15.19×10⁻³. Between two phases at equilibrium the difference of their 1000 ln β is the vibrational part of the fractionation, per thousand. In the heaviest elements the nucleus's size matters more.

| Element | Atoms | Nearest neighbour (Å) | K at 20 K (meV) | K at 300 K | K at 600 K | Force constant (N/m) | 1000 ln β at 300 K | At 600 K |
| --- | --- | --- | --- | --- | --- | --- | --- | --- |
| Si | 1 | 2.268 | 35.602 | 50.202 | 83.582 | 273 | 15.19 | 4.01 |
| Si | 1 | 2.269 | 35.533 | 50.162 | 83.559 | 272 | 15.14 | 3.99 |
| Si | 1 | 2.014 | 42.198 | 55.870 | 86.916 | 431 | 22.73 | 6.22 |
| Si | 1 | 2.013 | 42.202 | 55.880 | 86.923 | 432 | 22.74 | 6.23 |
| Si | 1 | 2.271 | 35.495 | 50.139 | 83.547 | 272 | 15.11 | 3.98 |
| Si | 1 | 2.267 | 35.638 | 50.221 | 83.592 | 274 | 15.22 | 4.01 |
| Cl | 1 | 2.014 | 16.781 | 43.012 | 79.809 | 130 | 4.49 | 1.20 |
| Cl | 1 | 2.016 | 17.025 | 43.028 | 79.814 | 130 | 4.51 | 1.20 |
| Cl | 1 | 2.015 | 16.966 | 43.045 | 79.825 | 131 | 4.53 | 1.20 |
| Cl | 1 | 2.014 | 16.944 | 43.042 | 79.824 | 130 | 4.52 | 1.20 |
| Cl | 1 | 2.014 | 17.275 | 43.080 | 79.842 | 131 | 4.56 | 1.21 |
| Cl | 1 | 2.013 | 16.832 | 43.046 | 79.828 | 131 | 4.53 | 1.21 |
| Cl | 1 | 2.016 | 17.159 | 43.061 | 79.832 | 131 | 4.55 | 1.21 |
| Cl | 1 | 2.015 | 16.731 | 42.995 | 79.799 | 129 | 4.47 | 1.19 |
| Se | 1 | 2.277 | 13.758 | 41.197 | 78.804 | 158 | 1.17 | 0.30 |
| Se | 1 | 2.271 | 13.957 | 41.267 | 78.841 | 163 | 1.20 | 0.31 |
| Se | 1 | 2.272 | 13.912 | 41.250 | 78.832 | 162 | 1.20 | 0.31 |
| Se | 1 | 2.276 | 13.822 | 41.215 | 78.814 | 159 | 1.18 | 0.30 |
| Se | 1 | 2.271 | 13.918 | 41.157 | 78.782 | 155 | 1.15 | 0.30 |
| Se | 1 | 2.267 | 14.016 | 41.191 | 78.799 | 157 | 1.17 | 0.30 |
| Se | 1 | 2.269 | 13.916 | 41.165 | 78.786 | 156 | 1.15 | 0.30 |
| Se | 1 | 2.268 | 13.962 | 41.171 | 78.789 | 156 | 1.16 | 0.30 |

### Limits

As a test, six supercells were drawn from the harmonic phonons' own distribution of displacements, with zero-point motion. This is the rms force that the harmonic constants miss in them, as a share of the whole, at the first of 100, 300 and 600 K where it passes 40%. The test's supercell is smaller than the phonons', and has harmonic constants of its own. A large share need not shift an element's mean frequency much.

| T (K) | All atoms of S2 | Si | Cl | Se |
| --- | --- | --- | --- | --- |
| 300 | 34% | 24% | 52% | 19% |
| 600 | 46% | 30% | 67% | 28% |

The motion is harmonic, so the peaks are symmetric. These values have no error bar of their own. With the force constants interpolated between the supercell's own wave vectors, S2 has imaginary modes down to 0.12i THz, which are left out of any sum that meets them. At q = (−2/41, 2/41, 3/41) in the conventional cell's reciprocal axes, interpolation gives 0.12i THz, and a supercell that holds that wave vector gives 0.17 THz. So that mode is an artefact of the interpolation. In S2 46% of the rms force at 600 K isn't harmonic, so its values at that temperature and above are rough. For Cl in S2 52% of the rms force isn't harmonic at 300 K, so that element's motion is rough from there. No separate long-range electric term is added to the phonons, so the splitting of longitudinal from transverse optical modes is missing at Γ and rough near it.

## Optical properties of Se4Si3Cl4 in polymorph S2

It is one ordered structure, in space group P1.

#### Set-up

The cell has 22 atoms, and these vectors in Å, which fix the axes x, y and z and all fractional coordinates: a₁ = (6.2014, -0.0002, -0.0201); a₂ = (0.0080, 7.9900, 0.0043); a₃ = (1.8952, 0.0126, 12.3506). The ground state is that of r²SCAN+rVV10 in VASP, at 600 eV on a 4×3×2 mesh, with 128 valence electrons.

```
       N       E                     dE             d eps       ncg     rms          rms(c)
DAV:   1    -0.232221883288E+03   -0.23222E+03   -0.35226E+00  2552   0.809E+00    0.466E+00
DAV:   2    -0.232161132498E+03    0.60751E-01   -0.21374E-01  2752   0.157E+00    0.311E+00
DAV:   3    -0.232162464859E+03   -0.13324E-02   -0.12708E-01  2736   0.974E-01    0.393E-01
DAV:   4    -0.232158231682E+03    0.42332E-02   -0.22821E-02  2768   0.451E-01    0.172E-01
DAV:   5    -0.232158105558E+03    0.12612E-03   -0.23523E-03  2976   0.130E-01    0.101E-01
DAV:   6    -0.232157957253E+03    0.14830E-03   -0.15914E-04  3136   0.522E-02    0.478E-02
DAV:   7    -0.232157859363E+03    0.97891E-04   -0.10688E-04  3080   0.468E-02    0.116E-02
DAV:   8    -0.232157838235E+03    0.21128E-04   -0.10608E-04  2880   0.338E-02    0.896E-03
DAV:   9    -0.232157831739E+03    0.64959E-05   -0.20293E-05  2552   0.191E-02
   1 F= -.23215783E+03 E0= -.23215783E+03  d E =-.547676E-14
```

Its density was then held while many empty bands were found on other meshes. ε₂ is the sum of the squared dipoles of all the vertical transitions at each energy, integrated by tetrahedra, and ε₁ follows from it by the Kramers–Kronig relation. This treats electrons and holes as independent, so it has no excitons, no local fields and no transitions that need a phonon. These are the optical run's main settings.

```
ENCUT = 600
NBANDS = 243
ISMEAR = -5
SIGMA = 0.03
METAGGA = R2SCAN
LUSE_VDW = True
BPARAM = 11.95
CPARAM = 0.0093
ICHARG = 11
LOPTICS = True
OMEGAMAX = 120
NEDOS = 12001
CSHIFT = 1e-06
```

#### Convergence

On the 4×3×2 mesh VASP's real part begins with the static tensor:

```
  frequency dependent      REAL DIELECTRIC FUNCTION (independent particle, no local field effects) density-density
     E(ev)        X           Y           Z          XY          YZ          ZX
    0.000000    4.588958    4.545527    4.138971    0.004862   -0.000064   -0.161318
```

On the 5×4×3 mesh VASP's real part begins with the static tensor:

```
  frequency dependent      REAL DIELECTRIC FUNCTION (independent particle, no local field effects) density-density
     E(ev)        X           Y           Z          XY          YZ          ZX
    0.000000    4.591398    4.543181    4.138977    0.004043    0.000463   -0.160591
```

| Mesh | Distinct points | Bands | Complete to (eV) | Least direct gap (eV) | ε₁(0) along x | Along y | Along z | Mean |
| --- | --- | --- | --- | --- | --- | --- | --- | --- |
| 4×3×2 | 14 | 256 | 24.49 | 3.084 | 4.589 | 4.545 | 4.139 | 4.424 |
| 5×4×3 | 31 | 256 | 24.35 | 3.084 | 4.591 | 4.543 | 4.139 | 4.425 |

A run is complete up to its top band's lowest level, measured from the valence top. VASP rounds the number of bands up to suit its processors, so two meshes can have unlike numbers. The finer mesh is the one used from here on. As a check, the static limit was also summed directly from the dipoles at the mesh's points, as ε = 1 + (8π e²/V) Σ w r²/ΔE, where r² is the squared dipole as a mean over x, y and z, with e² = 14.400 eV Å, V = 612.26 Å³ and w each point's weight with its spins. That gives 4.429, against 4.425 from VASP. Up to 22 eV, where both runs are complete, this sum is 4.411 on the coarser mesh and 4.406 on the finer. The table shows how this sum and the oscillator strengths build up with the transitions' energy.

| Up to (eV) | ε₁(0) so far | Electrons' worth of strength |
| --- | --- | --- |
| 4 | 1.208 | 1.25 |
| 5 | 1.558 | 4.42 |
| 6 | 2.093 | 11.67 |
| 7 | 2.581 | 20.87 |
| 8 | 3.049 | 32.57 |
| 9 | 3.406 | 43.83 |
| 10 | 3.642 | 53.28 |
| 11 | 3.846 | 63.18 |
| 12 | 4.031 | 73.99 |
| 14 | 4.205 | 86.86 |
| 16 | 4.303 | 96.54 |
| 18 | 4.354 | 102.99 |
| 20 | 4.386 | 108.13 |
| 22 | 4.406 | 112.02 |
| 24 | 4.418 | 114.71 |
| 26 | 4.424 | 116.53 |
| 28 | 4.427 | 117.49 |
| 30 | 4.428 | 117.77 |
| all | 4.429 | 118.13 |

A complete set of bands would give about the cell's 128 electrons, so 10 are missing, all in transitions above 24.35 eV. One electron's strength at the energy ΔE adds (4π e² ħ²/mV)/ΔE² = 2.25 eV²/ΔE² to the static permittivity. So the permittivity here is too low, by at most 10 × 2.25/24.35² = 0.04, and by less as far as those transitions lie higher.

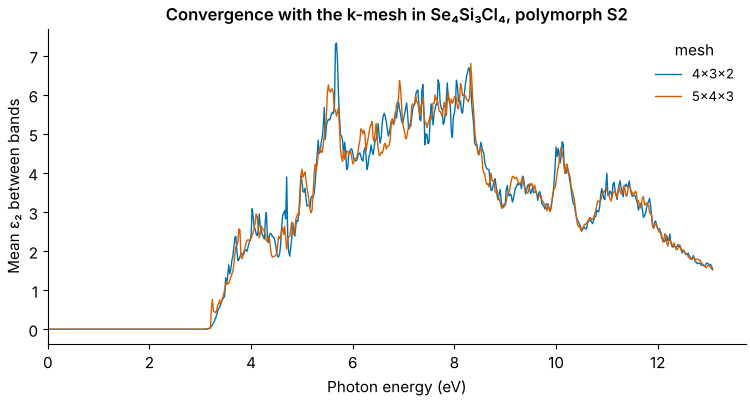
The mean ε₂ of transitions between bands on each k-mesh, as calculated, with no shift and no further smoothing.

#### The gap

The band edges were sought on the finer mesh and in a further run at the held density, at Γ and at the band edges' own points. These are VASP's levels in eV round the gap, where the edges and the least direct gap lie.

```
 k-point    25 :      -0.4000    0.5000    0.3333
  band No.  band energies     occupation
     63       1.2630      2.00000
     64       1.2769      2.00000
     65       4.7625      0.00000
     66       4.7930      0.00000
 k-point     3 :      -0.5000    0.0000   -0.5000
  band No.  band energies     occupation
     63       1.0784      2.00000
     64       1.0880      2.00000
     65       4.2713      0.00000
     66       4.2924      0.00000
 k-point     1 :       0.0000    0.0000    0.0000
  band No.  band energies     occupation
     63       1.1935      2.00000
     64       1.2452      2.00000
     65       4.3294      0.00000
     66       4.6691      0.00000
```

So r²SCAN+rVV10 has the valence top at (-0.4, 0.5, 0.333) and the conduction bottom at (-0.5, 0, -0.5), and its gap is 4.2713 − 1.2769 = 2.994 eV. The least direct gap is 3.084 eV, at Γ.

A semilocal functional tends to make gaps too narrow, so the levels were calculated again in the hybrid HSE06. A gap needs fewer k-points than a spectrum does. It was run at 500 eV on a 2×2×1 mesh, with the band edges' own points added at no weight where the mesh lacks them. r²SCAN was run first with the same settings and no rVV10, to give the starting orbitals and a gap to compare with.

```
 k-point     5 :       0.2500    0.3333    0.5000
  band No.  band energies     occupation
     63       1.2006      2.00000
     64       1.2761      2.00000
     65       4.6298      0.00000
     66       4.7784      0.00000
 k-point     6 :      -0.5000    0.0000   -0.5000
  band No.  band energies     occupation
     63       1.0939      2.00000
     64       1.1035      2.00000
     65       4.3090      0.00000
     66       4.3298      0.00000
 k-point     1 :       0.0000    0.0000    0.0000
  band No.  band energies     occupation
     63       1.2074      2.00000
     64       1.2621      2.00000
     65       4.3646      0.00000
     66       4.7210      0.00000
```

Its gap is 4.3090 − 1.2761 = 3.033 eV, and its least direct gap among these few points 3.103 eV. The hybrid then took these settings and cycles.

```
ENCUT = 500
NBANDS = 88
GGA = PE
LHFCALC = True
HFSCREEN = 0.20787
PRECFOCK = Fast
```

```
       N       E                     dE             d eps       ncg     rms          rms(c)
DAV:   1    -0.113410160979E+03   -0.11341E+03   -0.19305E+00  1056   0.619E+00    0.237E+00
DAV:   2    -0.113427114343E+03   -0.16953E-01   -0.13362E-01  1248   0.126E+00    0.238E+00
DAV:   3    -0.113421675242E+03    0.54391E-02   -0.65932E-03  1312   0.257E-01    0.192E+00
DAV:   4    -0.113419852267E+03    0.18230E-02   -0.43572E-03  1216   0.156E-01    0.146E+00
DAV:   5    -0.113419517440E+03    0.33483E-03   -0.14763E-03  1200   0.933E-02    0.111E+00
DAV:   6    -0.113419398999E+03    0.11844E-03   -0.27942E-04   712   0.480E-02    0.844E-01
DAV:   7    -0.113419350231E+03    0.48768E-04   -0.14913E-04   640   0.355E-02
   1 F= -.11341935E+03 E0= -.11341935E+03  d E =-.119633E-10
```

These are its levels at every point that was run.

```
 k-point     1 :       0.0000    0.0000    0.0000
  band No.  band energies     occupation
     63       0.8942      2.00000
     64       0.8973      2.00000
     65       4.6175      0.00000
     66       4.9264      0.00000
 k-point     2 :       0.5000    0.0000    0.0000
  band No.  band energies     occupation
     63       0.7310      2.00000
     64       0.7421      2.00000
     65       4.5231      0.00000
     66       4.5405      0.00000
 k-point     3 :       0.0000    0.5000    0.0000
  band No.  band energies     occupation
     63       0.5585      2.00000
     64       0.5705      2.00000
     65       5.0886      0.00000
     66       5.1385      0.00000
 k-point     4 :       0.5000    0.5000    0.0000
  band No.  band energies     occupation
     63       0.8521      2.00000
     64       0.8677      2.00000
     65       5.0847      0.00000
     66       5.1265      0.00000
 k-point     5 :       0.2500    0.3333    0.5000
  band No.  band energies     occupation
     63       0.8486      2.00000
     64       0.9178      2.00000
     65       4.8830      0.00000
     66       5.0053      0.00000
 k-point     6 :      -0.5000    0.0000   -0.5000
  band No.  band energies     occupation
     63       0.7293      2.00000
     64       0.7378      2.00000
     65       4.5197      0.00000
     66       4.5407      0.00000
```

The valence top lies at (0.25, 0.333, 0.5) and the conduction bottom at (-0.5, 0, -0.5), so the gap is 4.5197 − 0.9178 = 3.602 eV. Among these points the least direct gap is 3.720 eV, at Γ. At the same settings the hybrid thus changes the gap by +0.569 eV. Those settings, with no rVV10, a lower cutoff and fewer points, take the gap from r²SCAN+rVV10's 2.994 to 3.033 eV, which no error bar here covers. Against the gap of the spectrum's own bands, HSE06's lies 3.6019 − 2.9944 = 0.6075 eV higher. Moving all their empty levels up by that puts their least direct gap at 3.084 + 0.607 = 3.69 eV.

For an error bar both were run again on a 2×1×1 mesh. First r²SCAN, then HSE06:

```
 k-point     3 :       0.2500    0.3333    0.5000
  band No.  band energies     occupation
     63       1.2368      2.00000
     64       1.3081      2.00000
     65       4.6566      0.00000
     66       4.8110      0.00000
 k-point     4 :      -0.5000    0.0000   -0.5000
  band No.  band energies     occupation
     63       1.1276      2.00000
     64       1.1389      2.00000
     65       4.3394      0.00000
     66       4.3605      0.00000
```

```
 k-point     3 :       0.2500    0.3333    0.5000
  band No.  band energies     occupation
     63       0.8919      2.00000
     64       0.9544      2.00000
     65       4.9101      0.00000
     66       5.0373      0.00000
 k-point     4 :      -0.5000    0.0000   -0.5000
  band No.  band energies     occupation
     63       0.7234      2.00000
     64       0.7333      2.00000
     65       4.5767      0.00000
     66       4.5983      0.00000
```

Here the gaps are 4.3394 − 1.3081 = 3.031 eV and 4.5767 − 0.9544 = 3.622 eV, so the hybrid's change is +0.591 eV. HSE06's gaps on the two meshes differ by |3.6019 − 3.6223| = 0.0204 eV.

Heavy atoms' orbitals make up part of the band edges, so r²SCAN was also run with spinors and spin–orbit coupling, self-consistently on a 2×2×1 mesh with the band edges' own points added. Without the coupling it gave edges that are already printed above. These are the edges with it, where each level holds one electron.

```
 k-point     5 :       0.2500    0.3333    0.5000
  band No.  band energies     occupation
    125       1.2062      1.00000
    126       1.2087      1.00000
    127       1.2842      1.00000
    128       1.2848      1.00000
    129       4.6259      0.00000
    130       4.6274      0.00000
    131       4.7785      0.00000
    132       4.7804      0.00000
 k-point     6 :      -0.5000    0.0000   -0.5000
  band No.  band energies     occupation
    125       1.1115      1.00000
    126       1.1115      1.00000
    127       1.1205      1.00000
    128       1.1205      1.00000
    129       4.3095      0.00000
    130       4.3095      0.00000
    131       4.3302      0.00000
    132       4.3302      0.00000
```

The gap goes from 4.3090 − 1.2761 = 3.033 eV to 4.3095 − 1.2848 = 3.025 eV, a change of -0.008 eV. Added to HSE06's gap, that gives 3.59 eV. The spectrum below leaves the coupling out.

#### Which transitions are allowed

A transition's oscillator strength along an axis is f = ΔE |r|² / (ħ²/2m), with r the dipole between its two states, read from VASP's file WAVEDER. It is added up over degenerate levels, for one spin. ħ²/2m is 3.810 eV Å². Here and below, physical constants are CODATA's. V1 is the highest filled band and C1 the lowest empty one. Here a transition counts as allowed if f reaches 0.05 along some axis, as forbidden if it stays under 0.001, and as weak in between. These are the lowest at the points of the further run, among those from at most the 11 highest filled bands to at most the 7 lowest empty ones, with r²SCAN+rVV10's own energies.

At Γ:

| ΔE (eV) | From | To | r² along x, y, z (Å²) | f along x | f along y | f along z | Kind |
| --- | --- | --- | --- | --- | --- | --- | --- |
| 3.084 | V1 (Se p 95%) | C1 (Se p 48% and Si s 33%) | 0.0024, 0.0311, 0.0000 | 0.0020 | 0.0252 | 0.0000 | weak |
| 3.136 | V2 (Se p 98%) | C1 (Se p 48% and Si s 33%) | 0.0115, 0.0000, 0.0000 | 0.0095 | 0.0000 | 0.0000 | weak |
| 3.309 | V3 (Se p 98%) | C1 (Se p 48% and Si s 33%) | 0.0040, 0.0057, 0.0001 | 0.0035 | 0.0049 | 0.0001 | weak |
| 3.362 | V4 (Se p 97%) | C1 (Se p 48% and Si s 33%) | 0.3920, 0.0032, 0.0094 | 0.3460 | 0.0029 | 0.0083 | allowed |
| 3.424 | V1 (Se p 95%) | C2 (Si p 37%, Se p 37% and Se d 17%) | 0.0020, 0.0006, 0.0000 | 0.0018 | 0.0006 | 0.0000 | weak |
| 3.476 | V2 (Se p 98%) | C2 (Si p 37%, Se p 37% and Se d 17%) | 0.0006, 0.0001, 0.0000 | 0.0006 | 0.0001 | 0.0000 | forbidden |
| 3.540 | V1 (Se p 95%) | C3 (Se p 45% and Si s 34%) | 1.5787, 0.0005, 0.0002 | 1.4668 | 0.0005 | 0.0002 | allowed |
| 3.592 | V2 (Se p 98%) | C3 (Se p 45% and Si s 34%) | 0.0017, 0.0023, 0.0000 | 0.0016 | 0.0022 | 0.0000 | weak |
| 3.649 | V3 (Se p 98%) | C2 (Si p 37%, Se p 37% and Se d 17%) | 0.0000, 0.0002, 0.0005 | 0.0000 | 0.0002 | 0.0004 | forbidden |
| 3.702 | V4 (Se p 97%) | C2 (Si p 37%, Se p 37% and Se d 17%) | 0.0041, 0.0028, 0.0058 | 0.0040 | 0.0028 | 0.0056 | weak |
| 3.703 | V1 (Se p 95%) | C4 (Se p 32%, Si s 29% and Se s 24%) | 0.0001, 0.0002, 0.0000 | 0.0001 | 0.0002 | 0.0000 | forbidden |
| 3.755 | V2 (Se p 98%) | C4 (Se p 32%, Si s 29% and Se s 24%) | 2.6813, 0.0005, 0.0010 | 2.6427 | 0.0005 | 0.0010 | allowed |

At (0.25, 0.333, 0.5):

| ΔE (eV) | From | To | r² along x, y, z (Å²) | f along x | f along y | f along z | Kind |
| --- | --- | --- | --- | --- | --- | --- | --- |
| 3.334 | V1 (Se p 97%) | C1 (Se p 46% and Si s 32%) | 0.0087, 0.0501, 0.0091 | 0.0076 | 0.0438 | 0.0080 | weak |
| 3.409 | V2 (Se p 97%) | C1 (Se p 46% and Si s 32%) | 0.0081, 0.0596, 0.0018 | 0.0073 | 0.0533 | 0.0016 | allowed |
| 3.486 | V1 (Se p 97%) | C2 (Se p 40%, Si s 27%, Si p 16% and Se d 10%) | 0.0027, 0.0896, 0.0131 | 0.0024 | 0.0820 | 0.0120 | allowed |
| 3.562 | V2 (Se p 97%) | C2 (Se p 40%, Si s 27%, Si p 16% and Se d 10%) | 0.1224, 0.1512, 0.0022 | 0.1144 | 0.1413 | 0.0021 | allowed |
| 3.705 | V1 (Se p 97%) | C3 (Se p 49% and Si s 32%) | 0.0612, 0.2349, 0.0005 | 0.0595 | 0.2284 | 0.0005 | allowed |
| 3.781 | V2 (Se p 97%) | C3 (Se p 49% and Si s 32%) | 0.0040, 0.0135, 0.0000 | 0.0040 | 0.0134 | 0.0001 | weak |
| 3.829 | V3 (Se p 96%) | C1 (Se p 46% and Si s 32%) | 0.0300, 0.0062, 0.0026 | 0.0301 | 0.0063 | 0.0026 | weak |
| 3.907 | V4 (Se p 95%) | C1 (Se p 46% and Si s 32%) | 0.1737, 0.0027, 0.0122 | 0.1781 | 0.0028 | 0.0125 | allowed |
| 3.970 | V1 (Se p 97%) | C4 (Se p 40%, Si s 22% and Si p 18%) | 0.0005, 0.2004, 0.0108 | 0.0005 | 0.2088 | 0.0112 | allowed |
| 3.981 | V3 (Se p 96%) | C2 (Se p 40%, Si s 27%, Si p 16% and Se d 10%) | 0.0655, 0.0001, 0.0093 | 0.0685 | 0.0001 | 0.0097 | allowed |
| 4.044 | V5 (Se p 94%) | C1 (Se p 46% and Si s 32%) | 0.2084, 0.0358, 0.0003 | 0.2212 | 0.0380 | 0.0003 | allowed |
| 4.045 | V2 (Se p 97%) | C4 (Se p 40%, Si s 22% and Si p 18%) | 0.0604, 0.0098, 0.0161 | 0.0641 | 0.0104 | 0.0171 | allowed |

At (-0.5, 0, -0.5):

| ΔE (eV) | From | To | r² along x, y, z (Å²) | f along x | f along y | f along z | Kind |
| --- | --- | --- | --- | --- | --- | --- | --- |
| 3.183 | V1 (Se p 96%) | C1 (Se p 39%, Si s 27%, Si p 16% and Se d 12%) | 0.0700, 0.0001, 0.0171 | 0.0585 | 0.0000 | 0.0143 | allowed |
| 3.193 | V2 (Se p 96%) | C1 (Se p 39%, Si s 27%, Si p 16% and Se d 12%) | 0.0036, 0.0462, 0.0022 | 0.0030 | 0.0388 | 0.0018 | weak |
| 3.204 | V1 (Se p 96%) | C2 (Se p 40%, Si s 27%, Si p 15% and Se d 12%) | 0.0022, 0.0577, 0.0005 | 0.0019 | 0.0486 | 0.0004 | weak |
| 3.214 | V2 (Se p 96%) | C2 (Se p 40%, Si s 27%, Si p 15% and Se d 12%) | 0.0754, 0.0003, 0.0172 | 0.0636 | 0.0003 | 0.0146 | allowed |
| 3.248 | V3 (Se p 97%) | C1 (Se p 39%, Si s 27%, Si p 16% and Se d 12%) | 0.0000, 0.0271, 0.0006 | 0.0000 | 0.0231 | 0.0005 | weak |
| 3.258 | V4 (Se p 97%) | C1 (Se p 39%, Si s 27%, Si p 16% and Se d 12%) | 0.6803, 0.0014, 0.0271 | 0.5816 | 0.0012 | 0.0231 | allowed |
| 3.269 | V3 (Se p 97%) | C2 (Se p 40%, Si s 27%, Si p 15% and Se d 12%) | 0.6576, 0.0001, 0.0280 | 0.5643 | 0.0001 | 0.0240 | allowed |
| 3.279 | V4 (Se p 97%) | C2 (Se p 40%, Si s 27%, Si p 15% and Se d 12%) | 0.0001, 0.0256, 0.0000 | 0.0001 | 0.0221 | 0.0000 | weak |
| 3.550 | V1 (Se p 96%) | C3 (Se p 47% and Si s 32%) | 0.3163, 0.0032, 0.0120 | 0.2948 | 0.0029 | 0.0112 | allowed |
| 3.560 | V2 (Se p 96%) | C3 (Se p 47% and Si s 32%) | 0.0954, 0.0386, 0.0017 | 0.0892 | 0.0360 | 0.0016 | allowed |
| 3.589 | V1 (Se p 96%) | C4 (Se p 47% and Si s 32%) | 0.1086, 0.0251, 0.0037 | 0.1023 | 0.0236 | 0.0035 | allowed |
| 3.599 | V2 (Se p 96%) | C4 (Se p 47% and Si s 32%) | 0.3914, 0.0042, 0.0090 | 0.3697 | 0.0040 | 0.0085 | allowed |

The lowest transition, at Γ, goes from Se p 95% to Se p 48% and Si s 33%. It is weak, with f = 0.025 along y. The lowest allowed one at the points listed lies 0.099 eV higher, at (-0.5, 0, -0.5).

#### The spectrum

These are rows of VASP's imaginary part, every 0.1 eV and then every 0.5, on the 5×4×3 mesh, from just under the gap, before any shift.

```
  frequency dependent IMAGINARY DIELECTRIC FUNCTION (independent particle, no local field effects) density-density
     E(ev)      X         Y         Z        XY        YZ        ZX
    2.800000    0.000000    0.000000    0.000000    0.000000    0.000000    0.000000
    2.900000    0.000000    0.000000    0.000000    0.000000    0.000000    0.000000
    3.000000    0.000000    0.000000    0.000000    0.000000    0.000000    0.000000
    3.100000    0.002072    0.002979    0.000542    0.000707   -0.000042    0.000386
    3.200000    0.051222    0.025124    0.007969   -0.003967   -0.000492    0.009335
    3.300000    0.799687    0.408259    0.065885   -0.040128   -0.018775    0.117385
    3.400000    0.936654    0.705167    0.073661   -0.075471    0.006049    0.093715
    3.500000    1.835241    1.375029    0.263168   -0.046789    0.010677    0.309321
    3.600000    2.271610    1.515743    0.208044   -0.006509    0.015307    0.197083
    3.700000    3.761687    2.308586    0.250906   -0.068198    0.008301    0.184422
    3.800000    3.349005    2.031121    0.198052    0.008134    0.029270    0.020641
    3.900000    4.178033    2.203077    0.227342    0.089335   -0.013553   -0.145706
    4.000000    4.433386    2.257571    0.284901   -0.047462    0.038838   -0.302207
    4.100000    5.579357    3.062317    0.377271    0.068373    0.076276   -0.421367
    4.200000    4.542375    2.989749    0.423686   -0.285129   -0.025658   -0.268950
    4.300000    3.696137    2.521985    0.534652    0.079258    0.057451   -0.430521
    4.400000    3.068363    2.034861    0.554276    0.037921    0.015655   -0.328726
    4.500000    3.185435    2.065157    0.531384   -0.135462    0.001857   -0.148824
    4.600000    4.709010    2.114281    0.816564    0.121886   -0.018874   -0.007421
    4.700000    2.889113    2.184100    0.996336    0.218706   -0.025003    0.010170
    4.800000    3.410723    3.309862    1.698689    0.079230   -0.081401    0.218329
    4.900000    3.094185    3.037760    2.503175    0.019935   -0.051517    0.518137
    5.000000    4.398749    4.538756    3.231713   -0.064068    0.040168    0.661752
    5.100000    4.133909    3.826504    2.828682    0.105291    0.221125   -0.056585
    5.200000    3.224511    3.667512    2.203324   -0.180556    0.075228   -0.241935
    5.300000    4.117601    5.446373    3.173655   -0.059589    0.093812   -0.571597
    5.400000    4.303547    5.540894    3.718658   -0.156236    0.174116   -0.981647
    5.500000    6.330751    7.044046    4.882751    0.017346    0.220255   -1.717874
    5.600000    6.734596    7.229779    4.647551    0.219519   -0.505827   -2.398908
    5.700000    6.212237    6.219273    4.315756    0.251621    0.003454   -2.234011
    5.800000    4.929109    4.393354    3.537702   -0.009131    0.038926   -1.766039
    5.900000    4.341749    4.913096    4.252969    0.062364    0.008159   -1.603756
    6.000000    3.688166    4.735676    4.226920    0.104773   -0.206123   -1.421906
    6.100000    3.596699    5.293799    4.692625    0.046632   -0.140574   -1.091684
    6.200000    3.877636    5.938356    5.132963    0.213011    0.070577   -1.022248
    6.300000    3.871714    5.849091    4.836662    0.106848   -0.048316   -1.052772
    6.400000    3.656858    5.663696    5.261723    0.088582   -0.040944   -0.953262
    6.500000    3.637531    4.878764    5.192740   -0.006721   -0.124041   -0.740280
    6.600000    3.637285    4.852267    5.252204    0.069479   -0.061608   -0.255480
    6.700000    3.573415    4.772098    5.716334    0.020682    0.339478   -0.048617
    6.800000    4.562137    5.005735    6.126493   -0.206748   -0.191069   -0.129455
    6.900000    4.762502    5.676737    7.132791   -0.058971    0.259181   -0.276037
    7.000000    3.892074    5.787643    5.802949   -0.062585    0.071205   -0.289226
    7.100000    4.272473    5.828811    5.491162   -0.020229    0.117569   -0.609052
    7.200000    4.751484    5.666187    6.959790   -0.011310   -0.005060   -0.633887
    7.300000    4.494837    5.902832    6.500035    0.164108    0.041575   -0.173197
    7.400000    4.166863    5.601886    6.626097    0.174971    0.230510   -0.062566
    7.500000    3.843555    5.069592    7.182935   -0.012071   -0.066360   -0.413150
    7.600000    3.892091    4.995009    8.344717    0.057028   -0.256131   -0.030201
    7.700000    4.023168    5.184217    7.437523    0.158603   -0.119504   -0.428796
    7.800000    4.725041    5.528459    7.267716   -0.103728   -0.394305   -0.378156
    7.900000    4.344167    5.788169    7.338104   -0.227392    0.009690   -0.486947
    8.000000    4.358191    6.324909    7.247030   -0.170069   -0.096782   -0.596003
    8.100000    4.295222    6.256964    6.945191    0.114203    0.127570   -0.452424
    8.200000    4.505254    6.075023    7.401951   -0.022989    0.065164    0.325181
    8.300000    4.321029    6.043790    7.580260   -0.087449    0.265556    0.708662
    8.400000    4.095770    4.796347    6.257043   -0.140301   -0.056348    0.881357
    8.500000    3.879060    3.922540    6.056950    0.012005    0.085698    0.653475
    8.600000    3.482357    3.776719    4.857661    0.097457    0.056931    0.395469
    8.700000    3.335684    3.497890    4.497070   -0.012388    0.159761    0.448109
    8.800000    3.435980    3.357587    3.774427   -0.049019    0.002389    0.281021
    8.900000    3.265361    3.331751    3.283999    0.000827   -0.173161    0.104383
    9.000000    3.127671    3.186145    3.168316   -0.025230    0.004742    0.199353
    9.100000    3.728322    3.349382    4.016203    0.023862    0.138151    0.299986
    9.200000    4.102385    3.398402    4.035703    0.031178    0.019753    0.315956
    9.300000    3.813611    3.622258    3.800775   -0.010453    0.261798    0.077555
    9.400000    3.464944    3.633046    3.750965    0.034452   -0.003607    0.247623
    9.500000    3.546655    3.734339    3.680932   -0.035018   -0.114206    0.329096
    9.600000    3.409138    3.771358    3.490153   -0.118297    0.011788    0.410092
    9.700000    3.344552    3.537427    3.482661    0.118515    0.063088    0.331805
    9.800000    3.160959    3.144196    3.073817   -0.052122   -0.045555    0.384345
    9.900000    3.284654    3.336743    2.809889   -0.078321   -0.000089    0.299897
   10.000000    3.559448    4.219558    3.549153   -0.054134   -0.104268    0.334466
   10.100000    5.489557    4.648642    3.934302   -0.014794    0.018394    0.407522
   10.200000    4.007841    4.357416    4.045815   -0.023547   -0.023321    0.301931
   10.300000    3.792220    3.978343    2.957986    0.048114    0.080837    0.223396
   10.400000    3.261839    2.912095    2.353426   -0.117205   -0.055599    0.293669
   10.500000    3.014523    2.365349    2.103507   -0.070182   -0.017101    0.251276
   10.600000    3.352936    2.594277    2.152152   -0.037755   -0.000753    0.374791
   10.700000    3.322848    2.698560    2.381057   -0.012257   -0.058139    0.207687
   10.800000    3.874204    2.937305    2.691045   -0.054120   -0.052366    0.252172
   10.900000    3.997867    2.989191    3.246783    0.104000   -0.019742    0.103766
   11.000000    3.917108    3.440329    3.267866    0.029660    0.079934    0.210047
   11.100000    3.657305    3.119831    3.379949   -0.001513    0.078812    0.254886
   11.200000    3.867971    2.974987    3.281027    0.122209    0.053578    0.395289
   11.300000    3.709795    3.311643    3.304897    0.068711   -0.009359    0.258803
   11.400000    3.650769    3.341105    3.230815    0.005942   -0.125165    0.292863
   11.500000    3.720765    3.446497    3.524935    0.153550   -0.070653    0.354995
   11.600000    3.279543    3.199826    3.288186    0.025580   -0.106873   -0.121942
   11.700000    3.539031    3.554796    2.978213   -0.018166    0.029002    0.214130
   11.800000    3.350954    3.279205    2.855690   -0.053946    0.065533    0.368133
   11.900000    2.653626    2.783693    2.465897    0.057651   -0.009321    0.112204
   12.000000    2.581721    2.725670    2.424244   -0.088679    0.055623    0.099559
   12.100000    2.273562    2.228627    2.082744   -0.013952   -0.002701    0.065371
   12.200000    2.217360    2.072830    2.037934    0.046373   -0.074130    0.065614
   12.300000    2.378156    2.206827    1.904393    0.000491   -0.016251    0.085505
   12.400000    2.292699    2.026487    1.885948    0.028425   -0.057275    0.010758
   12.500000    2.329599    1.952296    1.876856   -0.037851   -0.010042   -0.019474
   12.600000    2.091925    1.642288    1.812918    0.003563    0.005236    0.015860
   12.700000    2.028358    1.588571    1.907944   -0.015736    0.006001   -0.043754
   12.800000    1.969457    1.472645    1.930835    0.025909   -0.020217   -0.072391
   12.900000    1.844216    1.360169    1.771401    0.004711   -0.008990   -0.085057
   13.000000    1.824471    1.427075    1.740610   -0.014202    0.014828    0.016632
   13.500000    1.652094    1.376412    1.470162   -0.024742    0.019164    0.070312
   14.000000    1.466727    1.454173    1.454514   -0.034434   -0.003677    0.045339
   14.500000    1.310508    1.217229    1.370584   -0.004853   -0.038082   -0.034634
   15.000000    1.102700    0.982260    1.049092    0.016834    0.002783    0.042004
   15.500000    0.972488    0.978253    0.925750    0.003218    0.028859    0.022058
   16.000000    0.855101    0.888554    0.817274    0.003707   -0.003252    0.034406
   16.500000    0.723047    0.690490    0.694850    0.009817    0.022609   -0.006550
   17.000000    0.688620    0.637874    0.678672   -0.008757   -0.011558    0.018547
   17.500000    0.661209    0.626889    0.620135   -0.004398   -0.001791    0.014666
   18.000000    0.568240    0.594589    0.574948    0.006228    0.016487    0.023487
   18.500000    0.526426    0.536794    0.542290   -0.012865    0.002749    0.023421
   19.000000    0.458631    0.486519    0.521639    0.004361   -0.012817   -0.000538
   19.500000    0.439634    0.446941    0.434390   -0.001737   -0.000177    0.000506
   20.000000    0.361981    0.431282    0.373080    0.003590    0.001120    0.009001
   20.500000    0.350806    0.384508    0.356621   -0.006499   -0.003005    0.005905
   21.000000    0.319644    0.331294    0.310174    0.001827    0.002948    0.007122
   21.500000    0.294061    0.282329    0.280548   -0.004077   -0.000948    0.014246
   22.000000    0.289415    0.257300    0.267112   -0.002818   -0.000408    0.000588
   22.500000    0.237945    0.219388    0.237115    0.004871   -0.001386   -0.007471
   23.000000    0.209441    0.196068    0.213952    0.002121   -0.001697   -0.005013
   23.500000    0.183112    0.176908    0.184035    0.001168   -0.000093    0.002468
   24.000000    0.171837    0.157319    0.169301   -0.001760   -0.003931    0.001577
```

Every transition under 30 eV was moved up by the 0.607 eV that brings the gap to HSE06's, with its dipole kept, and ε₁ was found again. That takes the mean static permittivity from 4.42 to 4.15, with principal values from 3.86 to 4.33.

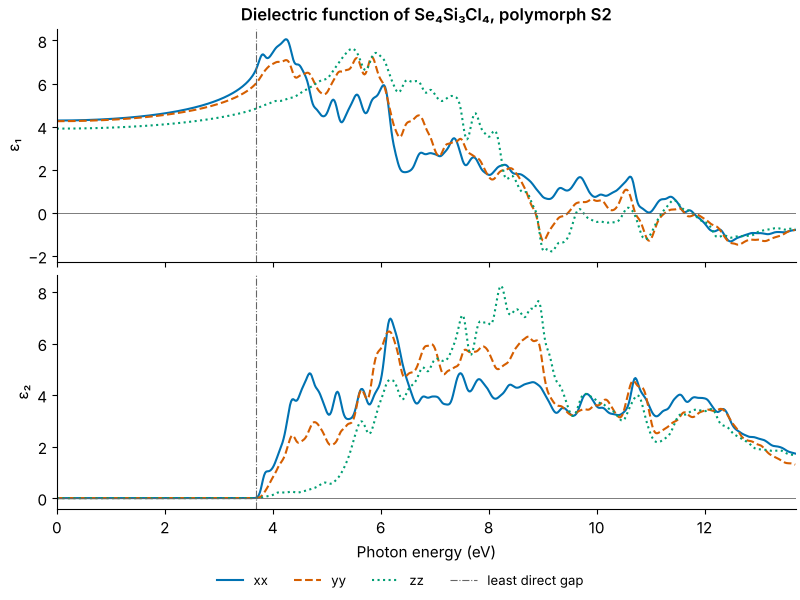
The real (top) and imaginary (bottom) diagonal parts of the dielectric tensor from independent transitions in r²SCAN+rVV10, moved up by 0.61 eV to HSE06's gap, smoothed by 0.05 eV.

The table gives the tensor that results, in the axes above, each value as a mean over 0.02 eV. The complex index is n + ik = √ε, the absorption coefficient is α = 4πk/λ, and the reflectance face on is |(√ε − 1)/(√ε + 1)|². In the table n, k and α are those of the mean of the tensor's diagonal, and R is the mean over its three principal polarisations.

| Energy (eV) | ε₁ xx | ε₁ yy | ε₁ zz | ε₁ xy | ε₁ xz | ε₁ yz | ε₂ xx | ε₂ yy | ε₂ zz | ε₂ xy | ε₂ xz | ε₂ yz | n | k | α (1/µm) | R (%) |
| --- | --- | --- | --- | --- | --- | --- | --- | --- | --- | --- | --- | --- | --- | --- | --- | --- |
| 0.0 | 4.29 | 4.25 | 3.91 | 0.00 | -0.14 | 0.00 | 0.00 | 0.00 | 0.00 | 0.00 | 0.00 | 0.00 | 2.037 | 0.000 | 0.00 | 11.7 |
| 0.5 | 4.30 | 4.27 | 3.92 | 0.00 | -0.14 | 0.00 | 0.00 | 0.00 | 0.00 | 0.00 | 0.00 | 0.00 | 2.041 | 0.000 | 0.00 | 11.7 |
| 1.0 | 4.36 | 4.32 | 3.96 | 0.00 | -0.15 | 0.00 | 0.00 | 0.00 | 0.00 | 0.00 | 0.00 | 0.00 | 2.052 | 0.000 | 0.00 | 11.9 |
| 1.5 | 4.46 | 4.41 | 4.02 | 0.00 | -0.15 | 0.00 | 0.00 | 0.00 | 0.00 | 0.00 | 0.00 | 0.00 | 2.072 | 0.000 | 0.00 | 12.2 |
| 2.0 | 4.62 | 4.55 | 4.11 | 0.00 | -0.16 | 0.00 | 0.00 | 0.00 | 0.00 | 0.00 | 0.00 | 0.00 | 2.103 | 0.000 | 0.00 | 12.6 |
| 2.5 | 4.86 | 4.75 | 4.24 | 0.00 | -0.17 | 0.00 | 0.00 | 0.00 | 0.00 | 0.00 | 0.00 | 0.00 | 2.148 | 0.000 | 0.00 | 13.3 |
| 2.7 | 4.99 | 4.86 | 4.30 | 0.00 | -0.18 | 0.00 | 0.00 | 0.00 | 0.00 | 0.00 | 0.00 | 0.00 | 2.172 | 0.000 | 0.00 | 13.6 |
| 2.8 | 5.07 | 4.92 | 4.34 | 0.00 | -0.18 | 0.00 | 0.00 | 0.00 | 0.00 | 0.00 | 0.00 | 0.00 | 2.185 | 0.000 | 0.00 | 13.8 |
| 2.9 | 5.15 | 4.99 | 4.38 | 0.00 | -0.19 | 0.00 | 0.00 | 0.00 | 0.00 | 0.00 | 0.00 | 0.00 | 2.200 | 0.000 | 0.00 | 14.0 |
| 3.0 | 5.25 | 5.06 | 4.42 | 0.00 | -0.19 | 0.00 | 0.00 | 0.00 | 0.00 | 0.00 | 0.00 | 0.00 | 2.216 | 0.000 | 0.00 | 14.3 |
| 3.1 | 5.35 | 5.14 | 4.46 | 0.00 | -0.19 | 0.00 | 0.00 | 0.00 | 0.00 | 0.00 | 0.00 | 0.00 | 2.233 | 0.000 | 0.00 | 14.5 |
| 3.2 | 5.47 | 5.24 | 4.51 | 0.00 | -0.20 | 0.00 | 0.00 | 0.00 | 0.00 | 0.00 | 0.00 | 0.00 | 2.253 | 0.000 | 0.00 | 14.8 |
| 3.3 | 5.62 | 5.34 | 4.56 | 0.00 | -0.20 | 0.00 | 0.00 | 0.00 | 0.00 | 0.00 | 0.00 | 0.00 | 2.275 | 0.000 | 0.00 | 15.1 |
| 3.4 | 5.78 | 5.47 | 4.62 | 0.00 | -0.20 | 0.00 | 0.00 | 0.00 | 0.00 | 0.00 | 0.00 | 0.00 | 2.300 | 0.000 | 0.00 | 15.5 |
| 3.5 | 5.99 | 5.61 | 4.69 | 0.00 | -0.20 | 0.00 | 0.00 | 0.00 | 0.00 | 0.00 | 0.00 | 0.00 | 2.330 | 0.000 | 0.00 | 15.9 |
| 3.6 | 6.26 | 5.79 | 4.76 | 0.00 | -0.20 | 0.00 | 0.00 | 0.00 | 0.00 | 0.00 | 0.00 | 0.00 | 2.367 | 0.000 | 0.00 | 16.4 |
| 3.7 | 6.65 | 6.02 | 4.84 | -0.01 | -0.20 | 0.00 | 0.00 | 0.00 | 0.00 | 0.00 | 0.00 | 0.00 | 2.416 | 0.000 | 0.01 | 17.1 |
| 3.8 | 7.79 | 6.40 | 4.97 | -0.02 | -0.21 | 0.01 | 0.05 | 0.02 | 0.01 | 0.00 | 0.01 | 0.00 | 2.527 | 0.005 | 0.19 | 18.5 |
| 3.9 | 7.02 | 6.70 | 5.04 | 0.02 | -0.10 | 0.01 | 0.83 | 0.40 | 0.07 | -0.06 | 0.11 | -0.02 | 2.502 | 0.087 | 3.42 | 18.3 |
| 4.0 | 7.40 | 6.79 | 5.15 | 0.02 | -0.21 | 0.02 | 1.01 | 0.93 | 0.09 | -0.09 | 0.12 | 0.01 | 2.542 | 0.133 | 5.38 | 18.9 |
| 4.1 | 7.80 | 7.11 | 5.20 | 0.04 | -0.29 | 0.01 | 1.73 | 1.30 | 0.25 | -0.05 | 0.29 | 0.01 | 2.598 | 0.211 | 8.77 | 19.8 |
| 4.2 | 7.98 | 7.05 | 5.21 | 0.03 | -0.46 | 0.00 | 2.22 | 1.48 | 0.21 | -0.01 | 0.20 | 0.02 | 2.609 | 0.249 | 10.62 | 20.1 |
| 4.3 | 8.10 | 7.10 | 5.34 | 0.08 | -0.50 | -0.02 | 3.63 | 2.23 | 0.24 | -0.07 | 0.18 | 0.01 | 2.645 | 0.384 | 16.76 | 21.2 |
| 4.4 | 6.41 | 5.82 | 5.34 | 0.06 | -0.72 | 0.02 | 3.72 | 2.45 | 0.22 | 0.02 | 0.06 | 0.01 | 2.458 | 0.433 | 19.31 | 19.3 |
| 4.5 | 6.99 | 6.45 | 5.55 | 0.01 | -0.70 | 0.01 | 4.09 | 2.17 | 0.22 | 0.09 | -0.13 | -0.01 | 2.551 | 0.424 | 19.32 | 20.4 |
| 4.6 | 6.40 | 6.45 | 5.68 | -0.04 | -0.63 | 0.03 | 4.41 | 2.24 | 0.28 | -0.04 | -0.29 | 0.03 | 2.528 | 0.457 | 21.32 | 20.5 |
| 4.7 | 5.55 | 6.54 | 5.85 | -0.03 | -0.54 | -0.02 | 5.34 | 2.91 | 0.36 | 0.10 | -0.39 | 0.07 | 2.511 | 0.571 | 27.22 | 21.5 |
| 4.8 | 5.18 | 5.86 | 6.01 | -0.04 | -0.41 | -0.06 | 4.30 | 3.00 | 0.41 | -0.27 | -0.26 | -0.02 | 2.441 | 0.527 | 25.62 | 20.3 |
| 4.9 | 4.40 | 5.50 | 6.16 | 0.30 | -0.40 | 0.01 | 3.83 | 2.61 | 0.53 | 0.03 | -0.41 | 0.03 | 2.365 | 0.492 | 24.41 | 19.1 |
| 5.0 | 4.41 | 5.39 | 6.14 | -0.06 | -0.14 | -0.01 | 3.18 | 2.13 | 0.60 | 0.07 | -0.35 | 0.02 | 2.343 | 0.420 | 21.30 | 18.2 |
| 5.1 | 5.39 | 6.08 | 6.51 | 0.03 | -0.11 | -0.05 | 3.16 | 2.05 | 0.53 | -0.11 | -0.17 | 0.00 | 2.479 | 0.387 | 19.98 | 19.6 |
| 5.2 | 4.91 | 6.52 | 6.88 | 0.22 | -0.15 | -0.08 | 4.54 | 2.09 | 0.76 | 0.08 | -0.07 | -0.02 | 2.518 | 0.489 | 25.78 | 21.2 |
| 5.3 | 4.15 | 6.18 | 7.26 | -0.02 | -0.26 | 0.04 | 3.04 | 2.42 | 1.00 | 0.22 | 0.02 | -0.05 | 2.461 | 0.438 | 23.52 | 19.7 |
| 5.4 | 4.83 | 6.51 | 7.51 | -0.12 | -0.26 | 0.04 | 3.18 | 3.24 | 1.60 | 0.07 | 0.21 | -0.13 | 2.561 | 0.522 | 28.58 | 21.3 |
| 5.5 | 5.31 | 7.00 | 7.64 | -0.06 | -0.55 | 0.05 | 3.08 | 3.05 | 2.46 | 0.01 | 0.50 | -0.05 | 2.635 | 0.543 | 30.29 | 22.1 |
| 5.6 | 5.51 | 7.17 | 7.33 | 0.03 | -0.92 | 0.29 | 4.43 | 4.53 | 3.16 | -0.06 | 0.65 | 0.02 | 2.689 | 0.751 | 42.62 | 24.5 |
| 5.7 | 4.48 | 6.10 | 6.47 | -0.07 | -1.39 | -0.04 | 4.20 | 3.97 | 2.91 | 0.09 | -0.01 | 0.25 | 2.496 | 0.739 | 42.72 | 22.2 |
| 5.8 | 5.06 | 7.39 | 7.01 | -0.13 | -1.30 | -0.01 | 3.27 | 3.60 | 2.22 | -0.15 | -0.24 | 0.06 | 2.612 | 0.580 | 34.10 | 21.9 |
| 5.9 | 5.34 | 6.91 | 7.51 | 0.01 | -1.37 | -0.05 | 4.03 | 5.41 | 3.06 | -0.04 | -0.50 | 0.08 | 2.681 | 0.776 | 46.43 | 24.2 |
| 6.0 | 5.76 | 6.03 | 7.16 | -0.06 | -1.84 | 0.01 | 4.27 | 5.59 | 3.74 | -0.14 | -0.88 | 0.15 | 2.655 | 0.854 | 51.92 | 24.4 |
| 6.1 | 6.25 | 5.85 | 7.09 | 0.23 | -1.68 | -0.16 | 6.04 | 6.74 | 4.64 | -0.02 | -1.63 | 0.18 | 2.742 | 1.059 | 65.48 | 27.2 |
| 6.2 | 3.35 | 4.71 | 6.22 | 0.28 | -0.96 | -0.24 | 6.93 | 6.92 | 4.60 | 0.10 | -2.35 | -0.40 | 2.504 | 1.228 | 77.17 | 27.0 |
| 6.3 | 2.55 | 4.10 | 5.56 | 0.01 | -0.08 | 0.04 | 6.27 | 5.93 | 4.37 | 0.21 | -2.25 | 0.03 | 2.338 | 1.181 | 75.41 | 25.6 |
| 6.4 | 1.98 | 3.68 | 5.91 | 0.04 | 0.13 | -0.06 | 4.99 | 4.45 | 3.55 | -0.01 | -1.75 | 0.04 | 2.197 | 0.986 | 63.95 | 22.4 |
| 6.5 | 1.86 | 4.27 | 6.24 | 0.04 | 0.50 | -0.18 | 4.50 | 4.91 | 4.27 | 0.05 | -1.67 | 0.05 | 2.266 | 1.006 | 66.28 | 23.3 |
| 6.6 | 1.93 | 4.25 | 6.03 | -0.10 | 0.69 | -0.10 | 3.83 | 4.79 | 4.27 | 0.13 | -1.46 | -0.20 | 2.234 | 0.961 | 64.31 | 22.3 |
| 6.7 | 2.80 | 4.62 | 6.17 | -0.01 | 0.61 | 0.06 | 3.56 | 5.21 | 4.68 | 0.00 | -1.08 | -0.15 | 2.335 | 0.960 | 65.16 | 22.6 |
| 6.8 | 2.61 | 4.35 | 5.48 | 0.14 | 0.86 | 0.23 | 3.99 | 5.88 | 5.23 | 0.16 | -1.12 | 0.02 | 2.309 | 1.090 | 75.12 | 24.1 |
| 6.9 | 2.83 | 3.83 | 5.86 | -0.01 | 0.65 | -0.06 | 3.88 | 5.78 | 4.79 | 0.09 | -1.06 | -0.02 | 2.296 | 1.049 | 73.35 | 23.5 |
| 7.0 | 2.59 | 2.72 | 5.29 | -0.20 | 0.90 | 0.05 | 3.84 | 5.87 | 5.44 | 0.17 | -1.09 | -0.10 | 2.202 | 1.147 | 81.38 | 24.2 |
| 7.1 | 2.37 | 2.36 | 5.01 | -0.12 | 1.41 | 0.16 | 3.78 | 5.06 | 5.32 | -0.02 | -0.87 | -0.14 | 2.119 | 1.114 | 80.20 | 23.7 |
| 7.2 | 2.90 | 3.42 | 5.19 | -0.09 | 1.10 | 0.26 | 3.65 | 4.76 | 5.27 | 0.05 | -0.29 | -0.07 | 2.213 | 1.030 | 75.18 | 22.5 |
| 7.3 | 3.28 | 3.17 | 5.42 | -0.13 | 0.89 | 0.02 | 3.55 | 4.81 | 5.70 | 0.01 | -0.07 | 0.36 | 2.246 | 1.044 | 77.22 | 22.7 |
| 7.4 | 3.41 | 3.06 | 5.25 | 0.01 | 0.48 | 0.01 | 4.59 | 5.12 | 6.18 | -0.21 | -0.10 | -0.16 | 2.290 | 1.157 | 86.77 | 24.7 |
| 7.5 | 2.50 | 3.79 | 4.88 | 0.19 | 0.48 | 0.01 | 4.88 | 5.49 | 7.23 | -0.09 | -0.37 | 0.26 | 2.310 | 1.270 | 96.52 | 26.4 |
| 7.6 | 2.12 | 2.82 | 2.91 | 0.03 | 0.54 | -0.02 | 3.99 | 5.67 | 5.97 | -0.02 | -0.32 | 0.07 | 2.055 | 1.268 | 97.64 | 24.7 |
| 7.7 | 2.66 | 2.74 | 4.50 | 0.03 | 0.40 | -0.02 | 4.23 | 5.78 | 5.42 | -0.01 | -0.59 | 0.12 | 2.169 | 1.185 | 92.52 | 24.3 |
| 7.8 | 2.39 | 2.57 | 4.35 | 0.07 | 0.97 | -0.13 | 4.72 | 5.62 | 6.93 | -0.01 | -0.70 | 0.06 | 2.196 | 1.311 | 103.64 | 26.5 |
| 7.9 | 1.87 | 2.06 | 3.54 | 0.08 | 0.87 | 0.00 | 4.49 | 5.96 | 6.63 | 0.13 | -0.18 | 0.05 | 2.086 | 1.364 | 109.25 | 26.8 |
| 8.0 | 1.64 | 1.58 | 3.11 | -0.07 | 0.60 | -0.28 | 4.28 | 5.73 | 6.93 | 0.17 | 0.00 | 0.24 | 2.017 | 1.400 | 113.49 | 27.0 |
| 8.1 | 1.96 | 1.47 | 4.13 | -0.03 | 0.52 | -0.24 | 3.84 | 5.15 | 6.96 | -0.02 | -0.39 | -0.08 | 2.050 | 1.297 | 106.46 | 25.4 |
| 8.2 | 2.22 | 1.95 | 3.34 | -0.04 | 0.51 | 0.01 | 3.96 | 5.02 | 8.37 | 0.08 | 0.01 | -0.27 | 2.098 | 1.379 | 114.58 | 26.3 |
| 8.3 | 2.34 | 1.95 | 1.21 | -0.26 | 0.35 | -0.07 | 4.02 | 5.21 | 7.73 | 0.16 | -0.39 | -0.10 | 1.972 | 1.433 | 120.59 | 27.1 |
| 8.4 | 1.99 | 2.17 | 1.74 | -0.26 | 0.43 | -0.07 | 4.65 | 5.42 | 7.19 | -0.08 | -0.35 | -0.37 | 2.005 | 1.434 | 122.08 | 27.4 |
| 8.5 | 1.81 | 1.75 | 1.37 | 0.00 | 0.71 | 0.35 | 4.33 | 5.89 | 7.51 | -0.25 | -0.53 | -0.03 | 1.972 | 1.498 | 129.09 | 28.4 |
| 8.6 | 1.83 | 1.57 | 1.04 | 0.14 | 0.81 | 0.13 | 4.30 | 6.22 | 7.21 | -0.14 | -0.65 | -0.09 | 1.946 | 1.519 | 132.40 | 28.8 |
| 8.7 | 1.67 | 1.28 | 1.26 | -0.08 | 1.43 | 0.15 | 4.32 | 6.14 | 6.83 | 0.13 | -0.51 | 0.11 | 1.915 | 1.505 | 132.70 | 29.0 |
| 8.8 | 1.49 | 0.30 | 0.28 | -0.15 | 1.29 | 0.11 | 4.47 | 6.11 | 7.43 | 0.02 | 0.32 | 0.05 | 1.835 | 1.636 | 145.91 | 31.4 |
| 8.9 | 1.07 | 0.09 | 0.59 | -0.03 | 1.34 | -0.03 | 4.33 | 6.06 | 7.36 | -0.08 | 0.63 | 0.21 | 1.807 | 1.637 | 147.68 | 31.6 |
| 9.0 | 0.60 | -1.55 | -2.23 | -0.01 | 0.60 | 0.05 | 4.26 | 4.97 | 6.59 | -0.12 | 0.88 | -0.12 | 1.470 | 1.794 | 163.65 | 36.6 |
| 9.1 | 0.64 | -0.86 | -1.23 | 0.10 | 0.38 | 0.10 | 3.87 | 3.95 | 5.84 | 0.00 | 0.60 | 0.09 | 1.431 | 1.591 | 146.76 | 32.0 |
| 9.2 | 0.73 | -0.58 | -1.82 | -0.01 | 0.41 | -0.03 | 3.41 | 3.73 | 4.83 | 0.12 | 0.38 | 0.06 | 1.318 | 1.514 | 141.14 | 31.1 |
| 9.3 | 1.31 | -0.14 | -1.17 | -0.07 | 0.28 | 0.00 | 3.28 | 3.50 | 4.43 | -0.02 | 0.45 | 0.14 | 1.367 | 1.367 | 128.83 | 27.2 |
| 9.4 | 1.03 | -0.26 | -1.46 | 0.03 | 0.15 | -0.10 | 3.51 | 3.48 | 3.95 | -0.04 | 0.35 | 0.02 | 1.308 | 1.394 | 132.77 | 28.8 |
| 9.5 | 1.04 | 0.06 | -1.09 | -0.03 | 0.26 | -0.03 | 3.26 | 3.31 | 3.31 | 0.02 | 0.11 | -0.14 | 1.284 | 1.283 | 123.53 | 26.3 |
| 9.6 | 1.41 | 0.48 | -0.08 | 0.05 | 0.38 | 0.08 | 3.14 | 3.20 | 3.14 | -0.03 | 0.20 | 0.00 | 1.382 | 1.143 | 111.26 | 21.7 |
| 9.7 | 1.82 | 0.48 | 0.32 | -0.01 | 0.31 | 0.03 | 3.61 | 3.33 | 3.90 | 0.04 | 0.30 | 0.11 | 1.515 | 1.193 | 117.27 | 22.4 |
| 9.8 | 1.26 | 0.42 | -0.12 | -0.01 | 0.26 | 0.05 | 4.10 | 3.45 | 4.02 | 0.01 | 0.29 | -0.01 | 1.486 | 1.299 | 129.05 | 24.9 |
| 9.9 | 0.82 | 0.72 | -0.26 | 0.02 | 0.36 | 0.01 | 3.85 | 3.50 | 3.82 | -0.01 | 0.07 | 0.22 | 1.445 | 1.289 | 129.30 | 24.7 |
| 10.0 | 0.69 | 0.48 | -0.51 | -0.03 | 0.32 | -0.26 | 3.49 | 3.62 | 3.72 | 0.04 | 0.23 | 0.03 | 1.384 | 1.304 | 132.13 | 25.5 |
| 10.1 | 0.89 | 0.67 | -0.40 | -0.09 | 0.33 | -0.02 | 3.58 | 3.75 | 3.74 | -0.02 | 0.32 | -0.15 | 1.431 | 1.290 | 132.02 | 24.9 |
| 10.2 | 0.80 | 0.10 | -0.50 | 0.04 | 0.43 | 0.07 | 3.33 | 3.93 | 3.51 | -0.13 | 0.34 | 0.00 | 1.365 | 1.314 | 135.89 | 26.0 |
| 10.3 | 0.98 | 0.07 | -0.42 | 0.02 | 0.17 | -0.05 | 3.30 | 3.53 | 3.46 | 0.11 | 0.35 | 0.06 | 1.350 | 1.271 | 132.67 | 24.7 |
| 10.4 | 1.05 | 0.31 | -0.43 | -0.04 | 0.23 | -0.03 | 3.17 | 3.16 | 3.11 | -0.05 | 0.38 | -0.04 | 1.318 | 1.195 | 125.91 | 23.2 |
| 10.5 | 1.34 | 1.14 | 0.00 | 0.00 | 0.18 | 0.00 | 3.28 | 3.18 | 2.81 | -0.06 | 0.31 | 0.00 | 1.419 | 1.088 | 115.76 | 20.1 |
| 10.6 | 1.64 | 1.12 | 0.29 | 0.02 | 0.14 | 0.07 | 3.50 | 4.14 | 3.50 | -0.04 | 0.34 | -0.09 | 1.560 | 1.190 | 127.87 | 22.0 |
| 10.7 | 1.33 | -0.05 | 0.04 | -0.02 | 0.20 | 0.04 | 5.29 | 4.69 | 3.88 | -0.01 | 0.37 | 0.04 | 1.594 | 1.450 | 157.21 | 28.3 |
| 10.8 | 0.33 | -0.04 | -0.78 | -0.04 | 0.15 | -0.12 | 4.01 | 4.35 | 4.03 | 0.01 | 0.32 | 0.02 | 1.408 | 1.466 | 160.48 | 29.4 |
| 10.9 | 0.08 | -1.12 | -1.34 | -0.09 | 0.07 | -0.10 | 3.85 | 4.23 | 3.06 | 0.08 | 0.27 | 0.13 | 1.225 | 1.514 | 167.29 | 33.1 |
| 11.0 | -0.10 | -1.42 | -1.12 | -0.04 | -0.02 | -0.01 | 3.37 | 3.01 | 2.46 | -0.12 | 0.33 | -0.06 | 1.049 | 1.407 | 156.85 | 33.0 |
| 11.1 | 0.29 | -0.51 | -0.48 | 0.00 | 0.06 | -0.05 | 3.08 | 2.38 | 2.13 | -0.08 | 0.25 | -0.01 | 1.074 | 1.178 | 132.50 | 25.4 |
| 11.2 | 0.68 | -0.13 | -0.05 | 0.06 | 0.03 | -0.02 | 3.35 | 2.57 | 2.18 | -0.03 | 0.38 | -0.01 | 1.198 | 1.126 | 127.86 | 22.0 |
| 11.3 | 0.57 | 0.03 | 0.25 | 0.12 | -0.08 | -0.02 | 3.41 | 2.69 | 2.36 | -0.02 | 0.24 | -0.06 | 1.249 | 1.129 | 129.35 | 21.2 |
| 11.4 | 0.83 | 0.19 | 0.67 | 0.03 | -0.01 | 0.02 | 3.82 | 2.92 | 2.62 | -0.05 | 0.27 | -0.06 | 1.366 | 1.141 | 131.85 | 20.9 |
| 11.5 | 0.57 | 0.19 | 0.53 | 0.13 | -0.09 | 0.05 | 3.96 | 2.96 | 3.19 | 0.08 | 0.14 | -0.01 | 1.383 | 1.218 | 141.99 | 22.8 |
| 11.6 | -0.07 | 0.14 | 0.13 | -0.10 | 0.02 | 0.11 | 3.99 | 3.43 | 3.29 | 0.06 | 0.21 | 0.06 | 1.348 | 1.324 | 155.68 | 25.7 |
| 11.7 | 0.22 | -0.15 | 0.20 | 0.13 | 0.09 | -0.04 | 3.62 | 3.11 | 3.30 | -0.03 | 0.24 | 0.09 | 1.310 | 1.275 | 151.24 | 24.8 |
| 11.8 | -0.04 | -0.07 | -0.06 | 0.10 | 0.09 | -0.03 | 3.91 | 2.97 | 3.32 | 0.10 | 0.37 | 0.05 | 1.294 | 1.315 | 157.27 | 26.0 |
| 11.9 | -0.18 | -0.11 | -0.28 | -0.09 | -0.18 | -0.14 | 3.75 | 3.30 | 3.36 | 0.10 | 0.28 | 0.02 | 1.282 | 1.354 | 163.27 | 27.1 |
| 12.0 | -0.39 | -0.27 | -0.37 | 0.01 | -0.02 | -0.01 | 3.72 | 3.33 | 3.22 | 0.03 | 0.26 | -0.13 | 1.244 | 1.376 | 167.38 | 28.2 |
| 12.1 | -0.83 | -0.57 | -0.58 | -0.03 | -0.18 | 0.00 | 3.66 | 3.46 | 3.39 | 0.14 | 0.29 | -0.07 | 1.205 | 1.453 | 178.17 | 30.8 |
| 12.2 | -0.93 | -0.62 | -1.24 | -0.14 | -0.05 | 0.07 | 3.37 | 3.28 | 3.39 | 0.04 | -0.14 | -0.09 | 1.128 | 1.483 | 183.39 | 33.0 |
| 12.3 | -0.57 | -0.75 | -1.04 | 0.00 | 0.15 | 0.02 | 3.48 | 3.51 | 2.95 | -0.03 | 0.15 | 0.04 | 1.143 | 1.448 | 180.49 | 31.9 |
| 12.4 | -1.18 | -1.19 | -1.02 | -0.04 | -0.05 | 0.03 | 3.43 | 3.35 | 2.86 | -0.05 | 0.35 | 0.08 | 1.067 | 1.506 | 189.24 | 34.8 |
| 12.5 | -1.43 | -1.50 | -1.25 | 0.00 | -0.31 | -0.06 | 2.82 | 2.90 | 2.57 | 0.07 | 0.19 | 0.01 | 0.923 | 1.498 | 189.73 | 37.7 |
| 12.6 | -1.17 | -1.55 | -1.09 | -0.02 | -0.14 | 0.01 | 2.60 | 2.78 | 2.44 | -0.08 | 0.09 | 0.06 | 0.903 | 1.443 | 184.31 | 36.6 |
| 12.7 | -1.15 | -1.43 | -1.09 | 0.08 | -0.07 | -0.04 | 2.39 | 2.30 | 2.19 | -0.01 | 0.08 | 0.00 | 0.830 | 1.382 | 177.91 | 36.9 |
| 12.8 | -1.04 | -1.28 | -1.05 | -0.03 | -0.19 | -0.03 | 2.27 | 2.12 | 2.07 | 0.05 | 0.09 | -0.07 | 0.808 | 1.332 | 172.79 | 35.9 |
| 12.9 | -0.87 | -1.26 | -1.03 | -0.01 | -0.22 | 0.02 | 2.36 | 2.19 | 1.91 | 0.00 | 0.10 | -0.02 | 0.820 | 1.313 | 171.72 | 34.8 |
| 13.0 | -0.91 | -1.17 | -0.80 | -0.01 | -0.15 | -0.02 | 2.28 | 2.02 | 1.86 | 0.03 | 0.01 | -0.05 | 0.809 | 1.271 | 167.45 | 33.8 |
| 13.1 | -0.94 | -1.34 | -0.78 | -0.05 | -0.12 | 0.06 | 2.29 | 1.93 | 1.84 | -0.03 | 0.00 | -0.01 | 0.789 | 1.280 | 169.96 | 34.9 |
| 13.2 | -1.01 | -1.26 | -0.80 | 0.01 | -0.10 | 0.01 | 2.11 | 1.67 | 1.85 | -0.01 | 0.01 | 0.01 | 0.748 | 1.257 | 168.23 | 35.7 |
| 13.3 | -0.85 | -1.14 | -0.68 | -0.01 | -0.12 | -0.02 | 2.00 | 1.59 | 1.86 | -0.01 | -0.04 | 0.01 | 0.753 | 1.208 | 162.86 | 33.9 |
| 13.4 | -0.89 | -1.09 | -0.71 | -0.01 | -0.08 | 0.00 | 1.97 | 1.49 | 1.90 | 0.03 | -0.06 | -0.01 | 0.743 | 1.202 | 163.29 | 34.2 |
| 13.5 | -0.93 | -0.94 | -0.79 | -0.02 | -0.03 | 0.03 | 1.86 | 1.36 | 1.76 | 0.00 | -0.07 | -0.01 | 0.706 | 1.176 | 160.91 | 34.6 |
| 13.6 | -0.81 | -0.79 | -0.71 | -0.03 | 0.04 | 0.03 | 1.80 | 1.40 | 1.72 | -0.02 | 0.00 | 0.02 | 0.722 | 1.135 | 156.50 | 32.3 |
| 14.0 | -0.62 | -0.45 | -0.53 | 0.01 | 0.00 | 0.00 | 1.74 | 1.31 | 1.55 | -0.04 | 0.04 | 0.01 | 0.739 | 1.037 | 147.17 | 27.9 |
| 14.5 | -0.61 | -0.44 | -0.47 | 0.02 | -0.04 | 0.04 | 1.59 | 1.50 | 1.50 | 0.01 | 0.04 | 0.04 | 0.743 | 1.029 | 151.27 | 27.4 |
| 15.0 | -0.71 | -0.61 | -0.63 | 0.00 | 0.00 | -0.03 | 1.42 | 1.28 | 1.39 | -0.03 | -0.04 | -0.01 | 0.656 | 1.039 | 157.99 | 31.4 |
| 15.5 | -0.56 | -0.48 | -0.58 | 0.02 | 0.00 | 0.00 | 1.14 | 1.06 | 1.16 | 0.00 | 0.05 | -0.02 | 0.593 | 0.945 | 148.52 | 30.9 |
| 16.0 | -0.55 | -0.38 | -0.54 | 0.02 | 0.00 | 0.02 | 1.11 | 1.03 | 1.04 | 0.01 | 0.05 | -0.01 | 0.581 | 0.910 | 147.53 | 30.2 |
| 16.5 | -0.45 | -0.38 | -0.40 | 0.03 | -0.01 | 0.02 | 0.88 | 0.96 | 0.88 | 0.02 | 0.01 | 0.00 | 0.540 | 0.839 | 140.30 | 29.8 |
| 17.0 | -0.36 | -0.34 | -0.31 | 0.00 | -0.03 | 0.02 | 0.74 | 0.76 | 0.75 | 0.01 | 0.00 | 0.00 | 0.494 | 0.761 | 131.06 | 29.7 |
| 17.5 | -0.28 | -0.20 | -0.20 | 0.01 | 0.02 | -0.02 | 0.71 | 0.64 | 0.66 | -0.01 | 0.02 | 0.01 | 0.491 | 0.685 | 121.53 | 27.0 |
| 18.0 | -0.17 | -0.12 | -0.10 | 0.01 | 0.01 | 0.01 | 0.64 | 0.62 | 0.62 | -0.02 | 0.02 | -0.02 | 0.505 | 0.621 | 113.26 | 23.8 |
| 18.5 | -0.12 | -0.06 | -0.09 | 0.00 | 0.01 | 0.00 | 0.55 | 0.58 | 0.55 | 0.01 | 0.02 | 0.03 | 0.490 | 0.574 | 107.60 | 23.2 |
| 19.0 | -0.05 | -0.03 | -0.04 | 0.00 | 0.00 | 0.01 | 0.54 | 0.54 | 0.56 | 0.00 | 0.01 | -0.01 | 0.505 | 0.543 | 104.65 | 21.1 |
| 19.5 | -0.04 | -0.01 | -0.02 | 0.00 | -0.02 | -0.01 | 0.48 | 0.51 | 0.52 | 0.00 | 0.00 | -0.01 | 0.489 | 0.514 | 101.52 | 21.2 |
| 20.0 | 0.05 | 0.07 | 0.02 | 0.00 | -0.01 | -0.01 | 0.42 | 0.42 | 0.44 | 0.00 | 0.00 | -0.01 | 0.487 | 0.437 | 88.53 | 18.9 |
| 20.5 | 0.06 | 0.08 | 0.07 | 0.00 | 0.01 | 0.00 | 0.38 | 0.43 | 0.39 | -0.01 | -0.01 | 0.01 | 0.490 | 0.410 | 85.20 | 17.9 |
| 21.0 | 0.12 | 0.09 | 0.11 | -0.01 | 0.00 | 0.00 | 0.36 | 0.39 | 0.35 | 0.00 | 0.00 | 0.00 | 0.495 | 0.372 | 79.13 | 16.6 |
| 21.5 | 0.15 | 0.10 | 0.13 | 0.00 | -0.01 | 0.00 | 0.34 | 0.33 | 0.32 | 0.01 | 0.01 | 0.01 | 0.489 | 0.338 | 73.58 | 16.1 |
| 22.0 | 0.17 | 0.14 | 0.17 | -0.01 | -0.01 | 0.00 | 0.32 | 0.30 | 0.29 | 0.00 | 0.01 | -0.01 | 0.501 | 0.301 | 67.02 | 14.5 |
| 22.5 | 0.20 | 0.18 | 0.21 | 0.00 | -0.01 | 0.00 | 0.29 | 0.27 | 0.28 | 0.00 | 0.00 | 0.00 | 0.519 | 0.272 | 62.08 | 12.9 |
| 23.0 | 0.22 | 0.21 | 0.23 | 0.00 | -0.01 | 0.00 | 0.24 | 0.23 | 0.25 | 0.00 | 0.00 | 0.00 | 0.520 | 0.229 | 53.44 | 12.0 |
| 23.5 | 0.26 | 0.25 | 0.26 | 0.00 | 0.00 | 0.00 | 0.21 | 0.20 | 0.22 | 0.00 | 0.00 | -0.01 | 0.542 | 0.194 | 46.21 | 10.2 |
| 24.0 | 0.29 | 0.29 | 0.29 | 0.00 | 0.00 | 0.00 | 0.19 | 0.18 | 0.19 | 0.00 | 0.00 | 0.00 | 0.561 | 0.166 | 40.36 | 9.0 |
| 24.5 | 0.31 | 0.31 | 0.32 | 0.00 | 0.00 | 0.00 | 0.17 | 0.17 | 0.17 | 0.00 | 0.01 | 0.00 | 0.578 | 0.147 | 36.44 | 7.9 |

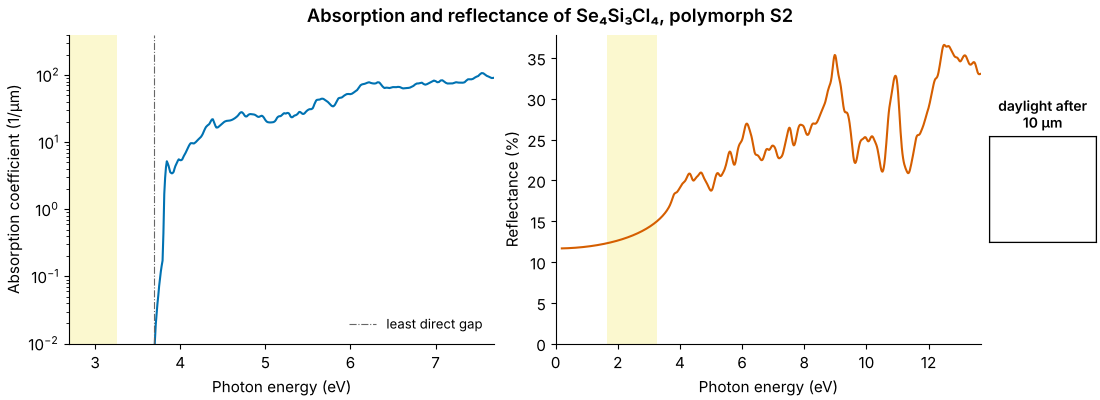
The absorption coefficient of the mean permittivity (left), and the reflectance face on as a mean over polarisations, smoothed by 0.05 eV (middle), moved up by 0.61 eV to HSE06's gap. Yellow marks the visible range. The square is the colour of daylight after 10 µm of the crystal, with no loss to reflection.

Daylight that has passed 10 µm of the crystal has the CIELAB coordinates L* 100, a* 0, b* 0, which is colourless. With no shift it has L* 100, a* 0, b* 0, which is colourless. Daylight and the eye are the CIE's standards, D65 and the observer of 1931. Excitons, which are left out, absorb below the gap, and so could colour it.

These are the most prominent peaks of the mean ε₂ between bands below 14 eV, after smoothing by 0.1 eV. The shares are those of the transitions within 0.25 eV of each, by the shells on which they start and end.

| Energy (eV) | ε₂ | Largest shares |
| --- | --- | --- |
| 4.74 | 2.55 | Se p → Se p 41%, Se p → Si s 24% and Se p → Si p 13% |
| 6.18 | 5.68 | Se p → Se p 27%, Se p → Si p 21% and Se p → Si s 12% |
| 8.80 | 5.96 | Se p → Si p 16%, Se p → Se p 15% and Cl p → Si p 12% |
| 10.74 | 4.13 | Cl p → Si s 11%, Cl p → Cl p 10% and Se p → Se d 9% |
| 11.96 | 3.53 | Cl p → Si p 16%, Cl p → Se p 13% and Cl p → Se d 12% |

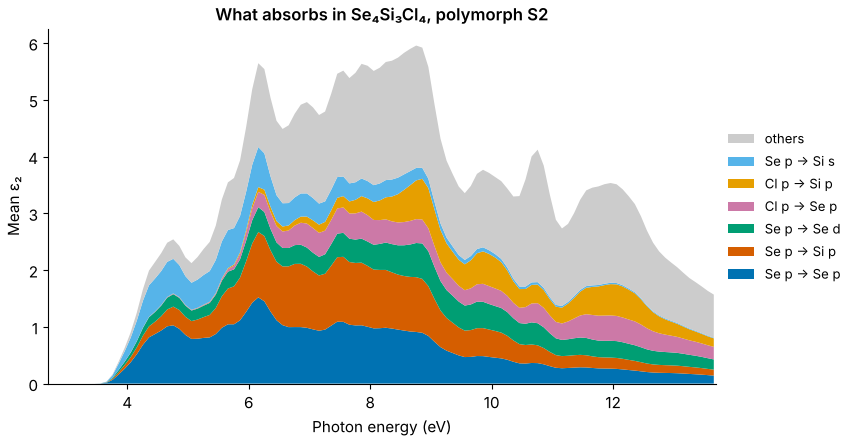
The mean ε₂, moved up by 0.61 eV to HSE06's gap, smoothed by 0.1 eV and split by the shells on which its transitions start and end. The shares are those at the coarser mesh's points, by the states' weights in the atoms' spheres.

#### Energy loss and films

A fast electron loses energy in proportion to −Im(1/ε), which peaks at a plasmon, where ε₁ passes through zero. A peak at which ε₁ stays far from zero comes from transitions between bands, and the main plasmon can lie above the range shown. Local fields, which are left out, move such peaks, and transitions above 30 eV count here only by their static part.

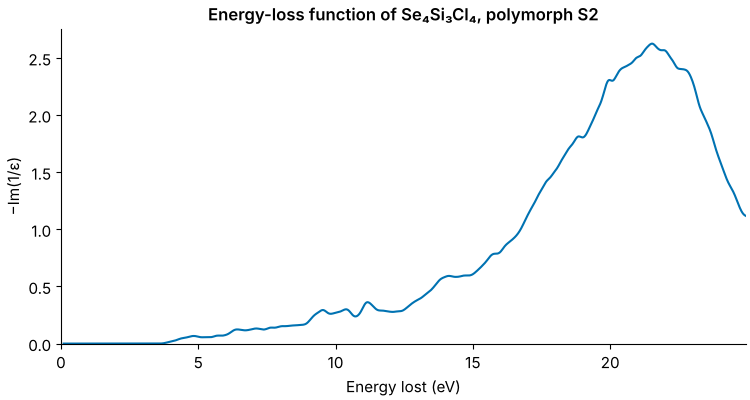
The loss function of the mean permittivity, as fast electrons would see it at small angles, moved up by 0.61 eV to HSE06's gap, smoothed by 0.1 eV.

| Peak (eV) | −Im(1/ε) | ε₁ there | ε₂ there |
| --- | --- | --- | --- |
| 21.52 | 2.63 | 0.13 | 0.33 |

A free-standing film of thickness d passes the share |(1 − r²) e^(iδ) / (1 − r² e^(2iδ))|² of the light, with r = (√ε − 1)/(√ε + 1) and δ = 2π √ε d/λ. The table gives it in %, for the mean permittivity.

| Wavelength (nm) | 50 nm | 200 nm | 1000 nm |
| --- | --- | --- | --- |
| 193 | 2.8 | 0.0 | 0.0 |
| 248 | 27.3 | 1.0 | 0.0 |
| 355 | 58.8 | 56.4 | 90.2 |
| 405 | 56.5 | 78.8 | 100.0 |
| 486 | 59.1 | 76.6 | 89.0 |
| 589 | 64.7 | 60.9 | 85.3 |
| 656 | 68.2 | 72.3 | 63.4 |
| 1064 | 83.2 | 79.2 | 90.9 |
| 1550 | 91.0 | 62.4 | 66.9 |
| 2500 | 96.3 | 69.5 | 66.5 |

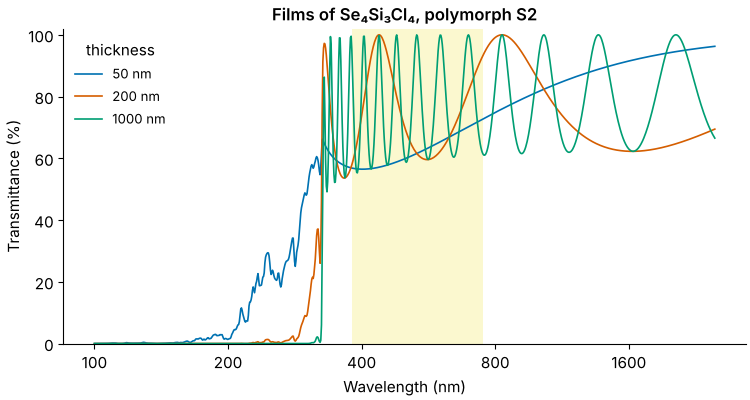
The transmittance of free-standing films of fine grains, with their interference fringes, moved up by 0.61 eV to HSE06's gap. Yellow marks the visible range.

#### Refractive index

Under the gap the principal indices are the roots of the tensor's eigenvalues, and the birefringence is the greatest less the least. The lattice's part, which lowers the index in the infrared, is left out.

| Wavelength (nm) | Least | Middle | Greatest | Mean | Birefringence |
| --- | --- | --- | --- | --- | --- |
| 355 | 2.157 | 2.366 | 2.450 | 2.324 | 0.294 |
| 405 | 2.099 | 2.261 | 2.313 | 2.224 | 0.214 |
| 486 | 2.051 | 2.185 | 2.221 | 2.153 | 0.170 |
| 589 | 2.021 | 2.140 | 2.170 | 2.110 | 0.149 |
| 656 | 2.009 | 2.124 | 2.150 | 2.094 | 0.141 |
| 1064 | 1.981 | 2.085 | 2.106 | 2.057 | 0.125 |
| 1550 | 1.972 | 2.073 | 2.093 | 2.046 | 0.121 |
| 2500 | 1.968 | 2.067 | 2.086 | 2.040 | 0.118 |
| 5000 | 1.966 | 2.064 | 2.083 | 2.037 | 0.117 |

The Abbe number is (n₅₈₉ − 1)/(n₄₈₆ − n₆₅₆) = 1.1103/0.05813 = 19. Infrared phonons and excitons, which are missing, would both lower it.

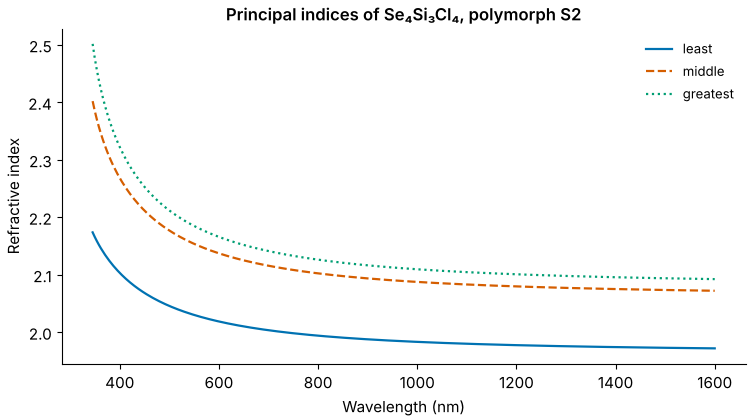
The three principal refractive indices where the crystal doesn't absorb by direct transitions, moved up by 0.61 eV to HSE06's gap. The lattice's part is left out.

Up to 2.77 eV the mean permittivity fits Sellmeier's form n² = 2.2791 + 1.8712 λ²/(λ² − 0.04894), with λ in µm, and misses by 3.4e-04 as a root mean square. From it come the group index, n − λ dn/dλ, and the dispersion of the group velocity, λ³/(2πc²) d²n/dλ². The lattice's part, which turns the dispersion negative in the infrared, is left out.

| Wavelength (nm) | Index | Group index | Dispersion (fs²/mm) |
| --- | --- | --- | --- |
| 486 | 2.154 | 2.440 | 964 |
| 589 | 2.111 | 2.281 | 632 |
| 656 | 2.095 | 2.225 | 518 |
| 1064 | 2.058 | 2.101 | 256 |
| 1550 | 2.047 | 2.066 | 164 |
| 2500 | 2.041 | 2.048 | 98 |

#### As a solar absorber

A film of thickness d with a mirror behind it absorbs the share 1 − exp(−2αd) of each energy in the standard spectrum AM1.5G (ASTM G173, 1000 W/m²), which gives its short-circuit current J. Its dark current is taken as the emission of a perfect absorber with its gap of 3.6019 eV, without spin–orbit coupling, at 300 K: J₀ = 2πq (kT)³ (x² + 2x + 2) exp(−x)/(h³c²) = 1.67e-54 mA/cm², with q the electron's charge and x the gap over kT. So a weak edge lowers the current, and isn't allowed to raise the open-circuit voltage, V = kT ln(J/J₀ + 1)/q. The efficiency is the greatest power on the diode's curve, J × V × the fill factor, over the sunlight's. All the sunlight above the gap would give 0.3 mA/cm² and 0.9%, which is Shockley and Queisser's limit. Defects, reflection and transport are left out.

| Thickness (nm) | J (mA/cm²) | Share of the light above the gap (%) | V (V) | Fill factor | Efficiency (%) |
| --- | --- | --- | --- | --- | --- |
| 50 | 0.03 | 9 | 3.107 | 0.952 | 0.1 |
| 100 | 0.04 | 15 | 3.120 | 0.952 | 0.1 |
| 200 | 0.06 | 22 | 3.130 | 0.952 | 0.2 |
| 500 | 0.08 | 28 | 3.137 | 0.953 | 0.2 |
| 1000 | 0.09 | 32 | 3.140 | 0.953 | 0.3 |
| 2000 | 0.11 | 36 | 3.143 | 0.953 | 0.3 |
| 5000 | 0.13 | 44 | 3.148 | 0.953 | 0.4 |

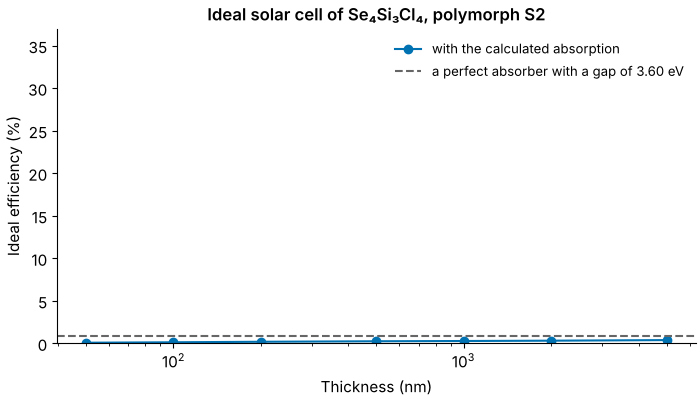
An ideal solar cell's efficiency against the film's thickness, with two passes of the light and a perfect absorber's dark current.

#### Error bars

Each value was found again from the coarser mesh's spectrum, and with the gap raised by its own error bar. Its error bar is the root of the sum of the two changes' squares. That covers the sampling of the Brillouin zone alone. The last column has each value with r²SCAN+rVV10's own gap, and so shows how much it hangs on the functional. Neither covers excitons, local fields or the lattice's motion.

|  | Finer mesh | Coarser mesh | Gap raised by its error bar | ± | With no shift |
| --- | --- | --- | --- | --- | --- |
| Mean electronic permittivity after the shift | 4.150 | 4.150 | 4.142 | 0.008 | 4.425 |
| Least principal permittivity | 3.861 | 3.860 | 3.854 | 0.007 | 4.088 |
| Greatest principal permittivity | 4.334 | 4.333 | 4.325 | 0.009 | 4.643 |
| Mean index at 589 nm | 2.1103 | 2.1101 | 2.1075 | 0.0028 | 2.2059 |
| Birefringence at 589 nm without local fields | 0.1486 | 0.1480 | 0.1477 | 0.0011 | 0.1858 |
| Abbe number | 19.1 | 19.2 | 19.3 | 0.2 | 13.5 |
| Energy at which absorption first reaches 1 per µm (eV) | 3.806 | 3.852 | 3.827 | 0.049 | 3.205 |
| Absorption 0.5 eV above the least direct gap (1/µm) | 10.35 | 12.10 | 10.40 | 1.75 | 8.78 |
| Absorption 1 eV above the least direct gap (1/µm) | 26.33 | 24.34 | 26.45 | 1.99 | 22.61 |
| Ideal solar efficiency of a 500 nm film (%) | 0.25 | 0.20 | 0.21 | 0.06 | 2.59 |
| Ideal solar efficiency of a 2 µm film (%) | 0.32 | 0.33 | 0.27 | 0.05 | 2.78 |
| Solar limit of a perfect absorber with the same gap (%) | 0.89 | 0.89 | 0.82 | 0.07 | 4.68 |
| Reflectance at 589 nm (%) | 12.74 | 12.74 | 12.70 | 0.04 | 14.14 |

The error bar of HSE06's gaps is the 0.0204 eV between its two meshes, and covers the mesh alone.

#### Limits

The least gap is 0.09 eV under the least direct one, and absorption between the two, which needs a phonon, is left out.

The shift rests on HSE06. Another hybrid can give another gap, which the error bars don't cover.

Local fields differ between the axes, so they can change the birefringence by far more than its error bar here. A self-consistent response to a field includes them, and this spectrum doesn't.



Further known sources of error: the limited number of empty bands; the mesh of k-points or wave vectors.

## Carrier masses of Se4Si3Cl4 (S2)

The bands are VASP's, in r²SCAN, with a Hubbard U where the polymorph has one.

The values are those of state S2, which stands for the polymorph.

### The bands

The cell, in Å, is the one relaxed in r²SCAN+rVV10, with 22 atoms. Tensors below are in its Cartesian frame, directions in square brackets are the nearest short multiples of its vectors, within 8°, and k-points are fractions of its reciprocal vectors.

```
    6.2014    -0.0002    -0.0201
    0.0080     7.9900     0.0043
    1.8952     0.0126    12.3506
```

The density was found in r²SCAN without spin–orbit coupling, in VASP, with plane waves to 500 eV on a 4×4×2 mesh. rVV10, which serves the forces, is left out.

VASP printed these iterations, with the energy, its change and the residuals:

```
       N       E                     dE             d eps       ncg     rms          rms(c)
DAV:   1    -0.235984837565E+03   -0.23598E+03   -0.32986E+00  3668   0.743E+00    0.459E+00
DAV:   2    -0.235926244012E+03    0.58594E-01   -0.19126E-01  4008   0.144E+00    0.312E+00
DAV:   3    -0.235929108963E+03   -0.28650E-02   -0.11400E-01  3920   0.897E-01    0.347E-01
DAV:   4    -0.235924839842E+03    0.42691E-02   -0.20814E-02  3896   0.425E-01    0.170E-01
DAV:   5    -0.235924776981E+03    0.62861E-04   -0.21530E-03  4400   0.122E-01    0.101E-01
DAV:   6    -0.235924660710E+03    0.11627E-03   -0.14539E-04  3840   0.470E-02    0.485E-02
DAV:   7    -0.235924574654E+03    0.86057E-04   -0.74017E-05  3344   0.435E-02    0.963E-03
DAV:   8    -0.235924552762E+03    0.21892E-04   -0.10823E-04  3648   0.347E-02    0.105E-02
DAV:   9    -0.235924549883E+03    0.28781E-05   -0.31714E-05  2448   0.183E-02
   1 F= -.23592455E+03 E0= -.23592455E+03  d E =-.739682E-11
```

Transport needs the bands' slopes within a few kT of each edge, which a uniform mesh smooths over where a valley is narrow. So the levels were found on an 8×6×4 mesh, and its spacing was then halved, up to three times, wherever a band bends sharply near an edge. That gave 523 distinct k-points, 100 of them on the uniform mesh. 7 valence and 6 conduction bands come within 1.2 eV of the edges, and BoltzTraP2 fitted each by a Fourier series that reaches 183 Å in real space. The density, the levels and the fit took 3460 s on 16 CPUs (Intel Xeon).

These are the levels in eV that VASP returned at the 160 k-points that come nearest to either edge, with the nearest first. V1 is the highest valence level and C1 the lowest conduction level.

| k | V3 | V2 | V1 | C1 | C2 | C3 |
| --- | --- | --- | --- | --- | --- | --- |
| (0.312, 0.417, 0.5) | 0.7781 | 1.2745 | 1.3143 | 4.7214 | 4.7984 | 4.9370 |
| (0.438, 0, 0.375) | 1.0402 | 1.0556 | 1.0902 | 4.2832 | 4.4186 | 4.5938 |
| (0.438, 0, 0.5) | 1.0444 | 1.0553 | 1.0905 | 4.2833 | 4.4174 | 4.5908 |
| (0.312, 0.417, −0.375) | 0.7821 | 1.2728 | 1.3141 | 4.7132 | 4.7891 | 4.9411 |
| (0.438, 0, 0.25) | 1.0373 | 1.0572 | 1.0912 | 4.2841 | 4.4191 | 4.5816 |
| (0.312, 0.417, 0.375) | 0.7746 | 1.2761 | 1.3131 | 4.7300 | 4.8143 | 4.9334 |
| (0.438, 0, −0.375) | 1.0464 | 1.0572 | 1.0917 | 4.2845 | 4.4159 | 4.5747 |
| (0.312, 0.417, −0.25) | 0.7846 | 1.2721 | 1.3126 | 4.7113 | 4.7901 | 4.9433 |
| (0.438, 0, 0.125) | 1.0376 | 1.0589 | 1.0927 | 4.2855 | 4.4185 | 4.5615 |
| (0.438, 0, −0.25) | 1.0460 | 1.0596 | 1.0932 | 4.2860 | 4.4151 | 4.5550 |
| (0.312, 0.417, 0.25) | 0.7734 | 1.2767 | 1.3112 | 4.7348 | 4.8254 | 4.9330 |
| (0.438, 0, 0) | 1.0405 | 1.0601 | 1.0940 | 4.2867 | 4.4171 | 4.5455 |
| (0.312, 0.417, −0.125) | 0.7842 | 1.2727 | 1.3107 | 4.7175 | 4.7991 | 4.9426 |
| (0.312, 0.5, 0.5) | 0.7690 | 1.3020 | 1.3107 | 4.7814 | 4.8085 | 4.9879 |
| (0.438, 0, −0.125) | 1.0439 | 1.0605 | 1.0941 | 4.2869 | 4.4155 | 4.5429 |
| (0.312, 0.5, −0.375) | 0.7726 | 1.3007 | 1.3103 | 4.7766 | 4.8063 | 4.9859 |
| (0.312, 0.5, 0.375) | 0.7644 | 1.3029 | 1.3102 | 4.7949 | 4.8143 | 4.9935 |
| (0.312, 0.417, 0.125) | 0.7760 | 1.2760 | 1.3096 | 4.7338 | 4.8238 | 4.9359 |
| (0.312, 0.417, 0) | 0.7807 | 1.2744 | 1.3094 | 4.7270 | 4.8124 | 4.9397 |
| (0.469, 0, 0.375) | 1.0375 | 1.0789 | 1.0989 | 4.2883 | 4.3625 | 4.6361 |
| (0.469, 0, 0.438) | 1.0398 | 1.0784 | 1.0988 | 4.2883 | 4.3621 | 4.6379 |
| (0.312, 0.5, 0.25) | 0.7614 | 1.3031 | 1.3090 | 4.8076 | 4.8214 | 4.9993 |
| (0.312, 0.5, −0.25) | 0.7736 | 1.3001 | 1.3090 | 4.7815 | 4.8106 | 4.9867 |
| (0.469, 0, 0.5) | 1.0423 | 1.0782 | 1.0989 | 4.2885 | 4.3616 | 4.6351 |
| (0.469, 0, 0.312) | 1.0356 | 1.0795 | 1.0994 | 4.2886 | 4.3628 | 4.6299 |
| (0.469, 0, −0.438) | 1.0444 | 1.0782 | 1.0993 | 4.2890 | 4.3612 | 4.6282 |
| (0.469, 0, 0.25) | 1.0346 | 1.0801 | 1.1001 | 4.2891 | 4.3630 | 4.6204 |
| (0.469, 0, −0.375) | 1.0460 | 1.0785 | 1.0999 | 4.2896 | 4.3609 | 4.6182 |
| (0.469, 0, 0.188) | 1.0344 | 1.0807 | 1.1010 | 4.2897 | 4.3630 | 4.6090 |
| (0.312, 0.5, 0.125) | 0.7626 | 1.3026 | 1.3077 | 4.8086 | 4.8293 | 4.9990 |
| (0.312, 0.5, −0.125) | 0.7714 | 1.3005 | 1.3076 | 4.7916 | 4.8205 | 4.9896 |
| (0.469, 0, 0.125) | 1.0352 | 1.0812 | 1.1018 | 4.2903 | 4.3628 | 4.5975 |
| (0.469, 0, −0.312) | 1.0466 | 1.0791 | 1.1007 | 4.2903 | 4.3607 | 4.6069 |
| (0.312, 0.5, 0) | 0.7669 | 1.3016 | 1.3070 | 4.8018 | 4.8292 | 4.9943 |
| (0.469, 0, 0.062) | 1.0367 | 1.0815 | 1.1024 | 4.2909 | 4.3625 | 4.5878 |
| (0.469, 0, −0.25) | 1.0464 | 1.0798 | 1.1015 | 4.2909 | 4.3607 | 4.5957 |
| (0.375, 0.417, −0.375) | 0.8383 | 1.2625 | 1.3061 | 4.7181 | 4.8026 | 4.9312 |
| (0.469, 0, 0) | 1.0388 | 1.0815 | 1.1028 | 4.2914 | 4.3621 | 4.5812 |
| (0.469, 0, −0.188) | 1.0453 | 1.0804 | 1.1021 | 4.2914 | 4.3609 | 4.5865 |
| (0.469, 0, −0.125) | 1.0435 | 1.0810 | 1.1026 | 4.2917 | 4.3612 | 4.5805 |
| (0.469, 0, −0.062) | 1.0412 | 1.0813 | 1.1029 | 4.2917 | 4.3617 | 4.5787 |
| (0.375, 0.417, 0.5) | 0.8343 | 1.2649 | 1.3057 | 4.7251 | 4.8146 | 4.9255 |
| (0.312, −0.417, 0.125) | 0.7704 | 1.2777 | 1.3056 | 4.7382 | 4.8325 | 4.9115 |
| (0.375, 0.417, −0.25) | 0.8417 | 1.2609 | 1.3055 | 4.7150 | 4.8016 | 4.9345 |
| (0.312, −0.417, 0) | 0.7698 | 1.2769 | 1.3054 | 4.7384 | 4.8322 | 4.9077 |
| (0.312, −0.417, 0.25) | 0.7710 | 1.2791 | 1.3052 | 4.7292 | 4.8269 | 4.9147 |
| (0.312, −0.417, −0.125) | 0.7706 | 1.2771 | 1.3048 | 4.7296 | 4.8258 | 4.9065 |
| (0.375, 0.417, 0.375) | 0.8317 | 1.2667 | 1.3045 | 4.7314 | 4.8316 | 4.9207 |
| (0.312, −0.417, 0.375) | 0.7722 | 1.2805 | 1.3043 | 4.7159 | 4.8206 | 4.9146 |
| (0.375, 0.417, −0.125) | 0.8427 | 1.2610 | 1.3042 | 4.7183 | 4.8107 | 4.9336 |
| (0.312, −0.417, −0.25) | 0.7733 | 1.2783 | 1.3040 | 4.7161 | 4.8192 | 4.9073 |
| (0.312, −0.417, 0.5) | 0.7741 | 1.2808 | 1.3036 | 4.7061 | 4.8167 | 4.9120 |
| (0.312, −0.417, −0.375) | 0.7749 | 1.2798 | 1.3035 | 4.7062 | 4.8161 | 4.9092 |
| (0.375, 0.417, 0.25) | 0.8323 | 1.2667 | 1.3033 | 4.7341 | 4.8418 | 4.9202 |
| (0.375, 0.417, 0) | 0.8404 | 1.2626 | 1.3031 | 4.7255 | 4.8254 | 4.9293 |
| (0.375, 0.417, 0.125) | 0.8360 | 1.2650 | 1.3027 | 4.7318 | 4.8386 | 4.9239 |
| (0.469, −0.042, 0.375) | 1.0333 | 1.0823 | 1.1072 | 4.2951 | 4.3715 | 4.6379 |
| (0.469, −0.042, 0.438) | 1.0351 | 1.0812 | 1.1072 | 4.2951 | 4.3712 | 4.6403 |
| (0.469, −0.042, 0.5) | 1.0374 | 1.0802 | 1.1075 | 4.2953 | 4.3709 | 4.6383 |
| (0.469, −0.042, 0.312) | 1.0322 | 1.0835 | 1.1073 | 4.2954 | 4.3717 | 4.6314 |
| (0.375, 0.5, 0.5) | 0.8243 | 1.2905 | 1.3018 | 4.7909 | 4.8125 | 5.0283 |
| (0.469, −0.042, −0.438) | 1.0398 | 1.0797 | 1.1079 | 4.2958 | 4.3706 | 4.6323 |
| (0.375, 0.5, −0.375) | 0.8283 | 1.2891 | 1.3015 | 4.7848 | 4.8108 | 5.0265 |
| (0.469, −0.042, 0.25) | 1.0318 | 1.0845 | 1.1077 | 4.2960 | 4.3717 | 4.6220 |
| (0.375, 0.5, 0.375) | 0.8202 | 1.2917 | 1.3013 | 4.8010 | 4.8180 | 5.0334 |
| (0.469, 0.042, 0.438) | 1.0311 | 1.0794 | 1.1100 | 4.2965 | 4.3700 | 4.6423 |
| (0.469, −0.042, −0.375) | 1.0417 | 1.0795 | 1.1085 | 4.2965 | 4.3703 | 4.6233 |
| (0.469, 0.042, 0.375) | 1.0293 | 1.0799 | 1.1096 | 4.2966 | 4.3705 | 4.6413 |
| (0.469, 0.042, 0.5) | 1.0328 | 1.0789 | 1.1109 | 4.2967 | 4.3695 | 4.6386 |
| (0.469, −0.042, 0.188) | 1.0323 | 1.0852 | 1.1082 | 4.2967 | 4.3716 | 4.6112 |
| (0.469, 0.042, 0.312) | 1.0276 | 1.0804 | 1.1098 | 4.2968 | 4.3709 | 4.6356 |
| (0.375, 0.5, 0.25) | 0.8183 | 1.2920 | 1.3004 | 4.8081 | 4.8249 | 5.0375 |
| (0.469, 0.042, 0.25) | 1.0261 | 1.0808 | 1.1104 | 4.2971 | 4.3712 | 4.6261 |
| (0.469, 0.042, −0.438) | 1.0343 | 1.0786 | 1.1121 | 4.2971 | 4.3690 | 4.6308 |
| (0.375, 0.5, −0.25) | 0.8303 | 1.2885 | 1.3003 | 4.7852 | 4.8152 | 5.0269 |
| (0.469, −0.042, −0.312) | 1.0429 | 1.0798 | 1.1091 | 4.2973 | 4.3700 | 4.6128 |
| (0.469, −0.042, 0.125) | 1.0334 | 1.0855 | 1.1088 | 4.2975 | 4.3714 | 4.6009 |
| (0.469, 0.042, 0.188) | 1.0250 | 1.0810 | 1.1114 | 4.2976 | 4.3714 | 4.6143 |
| (0.469, 0.042, −0.375) | 1.0353 | 1.0784 | 1.1134 | 4.2976 | 4.3687 | 4.6199 |
| (0.469, −0.042, −0.25) | 1.0432 | 1.0805 | 1.1096 | 4.2980 | 4.3699 | 4.6024 |
| (0.469, 0.042, 0.125) | 1.0251 | 1.0810 | 1.1126 | 4.2981 | 4.3713 | 4.6021 |
| (0.469, 0.042, −0.312) | 1.0356 | 1.0784 | 1.1146 | 4.2981 | 4.3686 | 4.6078 |
| (0.469, −0.042, 0.062) | 1.0350 | 1.0853 | 1.1094 | 4.2982 | 4.3711 | 4.5924 |
| (0.375, 0.5, 0.125) | 0.8206 | 1.2916 | 1.2991 | 4.8065 | 4.8309 | 5.0354 |
| (0.469, 0.042, 0.062) | 1.0262 | 1.0808 | 1.1138 | 4.2985 | 4.3710 | 4.5913 |
| (0.469, 0.042, −0.25) | 1.0352 | 1.0787 | 1.1155 | 4.2986 | 4.3687 | 4.5962 |
| (0.469, −0.042, −0.188) | 1.0426 | 1.0815 | 1.1100 | 4.2986 | 4.3700 | 4.5936 |
| (0.375, 0.5, −0.125) | 0.8291 | 1.2893 | 1.2988 | 4.7910 | 4.8237 | 5.0286 |
| (0.469, −0.042, 0) | 1.0371 | 1.0847 | 1.1098 | 4.2987 | 4.3708 | 4.5870 |
| (0.469, 0.042, 0) | 1.0281 | 1.0805 | 1.1149 | 4.2989 | 4.3706 | 4.5836 |
| (0.469, 0.042, −0.188) | 1.0341 | 1.0791 | 1.1161 | 4.2989 | 4.3690 | 4.5869 |
| (0.469, −0.042, −0.125) | 1.0412 | 1.0827 | 1.1101 | 4.2989 | 4.3702 | 4.5877 |
| (0.469, −0.042, −0.062) | 1.0393 | 1.0838 | 1.1101 | 4.2990 | 4.3705 | 4.5854 |
| (0.375, −0.417, 0.375) | 0.8262 | 1.2698 | 1.2984 | 4.7239 | 4.8404 | 4.9041 |
| (0.469, 0.042, −0.125) | 1.0324 | 1.0795 | 1.1161 | 4.2991 | 4.3695 | 4.5812 |
| (0.469, 0.042, −0.062) | 1.0303 | 1.0801 | 1.1157 | 4.2991 | 4.3700 | 4.5801 |
| (0.375, 0.5, 0) | 0.8252 | 1.2906 | 1.2983 | 4.7994 | 4.8305 | 5.0317 |
| (0.375, −0.417, 0.25) | 0.8255 | 1.2699 | 1.2983 | 4.7319 | 4.8461 | 4.9033 |
| (0.375, −0.417, 0.5) | 0.8275 | 1.2697 | 1.2977 | 4.7172 | 4.8362 | 4.9029 |
| (0.375, −0.417, 0.125) | 0.8246 | 1.2702 | 1.2974 | 4.7366 | 4.8507 | 4.8998 |
| (0.375, −0.417, −0.375) | 0.8282 | 1.2696 | 1.2967 | 4.7160 | 4.8347 | 4.9012 |
| (0.375, −0.417, 0) | 0.8229 | 1.2704 | 1.2961 | 4.7356 | 4.8502 | 4.8968 |
| (0.375, −0.417, −0.25) | 0.8266 | 1.2698 | 1.2958 | 4.7212 | 4.8374 | 4.8992 |
| (0.375, −0.417, −0.125) | 0.8231 | 1.2702 | 1.2954 | 4.7294 | 4.8439 | 4.8972 |
| (0.5, 0, 0.5) | 1.0363 | 1.0893 | 1.0988 | 4.3058 | 4.3267 | 4.6709 |
| (0.5, 0, 0.438) | 1.0369 | 1.0894 | 1.0990 | 4.3060 | 4.3267 | 4.6680 |
| (0.5, 0, 0.375) | 1.0379 | 1.0897 | 1.0995 | 4.3064 | 4.3267 | 4.6598 |
| (0.5, 0, 0.312) | 1.0385 | 1.0901 | 1.1002 | 4.3070 | 4.3266 | 4.6484 |
| (0.5, 0, 0.25) | 1.0383 | 1.0906 | 1.1011 | 4.3077 | 4.3265 | 4.6358 |
| (0.5, 0, 0.188) | 1.0373 | 1.0910 | 1.1020 | 4.3084 | 4.3264 | 4.6240 |
| (0.375, 0.333, −0.25) | 0.8587 | 1.2125 | 1.2888 | 4.6156 | 4.6902 | 4.9223 |
| (0.438, −0.083, 0.375) | 1.0134 | 1.0660 | 1.1297 | 4.3089 | 4.4553 | 4.6060 |
| (0.438, −0.083, 0.5) | 1.0128 | 1.0652 | 1.1304 | 4.3089 | 4.4545 | 4.6044 |
| (0.5, 0, 0.125) | 1.0358 | 1.0914 | 1.1027 | 4.3091 | 4.3263 | 4.6146 |
| (0.5, 0, 0.062) | 1.0344 | 1.0916 | 1.1032 | 4.3095 | 4.3262 | 4.6085 |
| (0.375, 0.333, 0.5) | 0.8526 | 1.2170 | 1.2879 | 4.6216 | 4.7180 | 4.9170 |
| (0.5, 0, 0) | 1.0337 | 1.0917 | 1.1034 | 4.3097 | 4.3262 | 4.6065 |
| (0.438, −0.083, 0.25) | 1.0156 | 1.0671 | 1.1300 | 4.3101 | 4.4552 | 4.5952 |
| (0.438, −0.083, −0.375) | 1.0150 | 1.0650 | 1.1319 | 4.3102 | 4.4532 | 4.5915 |
| (0.438, 0.083, 0.375) | 1.0080 | 1.0647 | 1.1337 | 4.3115 | 4.4533 | 4.6119 |
| (0.438, 0.083, 0.5) | 1.0066 | 1.0645 | 1.1361 | 4.3116 | 4.4516 | 4.6068 |
| (0.375, 0.333, 0) | 0.8615 | 1.2140 | 1.2857 | 4.6220 | 4.7072 | 4.9182 |
| (0.438, −0.083, 0.125) | 1.0180 | 1.0676 | 1.1313 | 4.3118 | 4.4543 | 4.5787 |
| (0.25, 0.417, 0.5) | 0.7552 | 1.2409 | 1.2855 | 4.7301 | 4.8315 | 4.9605 |
| (0.438, 0.083, 0.25) | 1.0082 | 1.0646 | 1.1334 | 4.3120 | 4.4542 | 4.6004 |
| (0.438, −0.083, −0.25) | 1.0181 | 1.0652 | 1.1333 | 4.3120 | 4.4521 | 4.5752 |
| (0.438, 0.083, −0.375) | 1.0057 | 1.0641 | 1.1390 | 4.3122 | 4.4497 | 4.5882 |
| (0.25, 0.417, 0.375) | 0.7515 | 1.2417 | 1.2849 | 4.7455 | 4.8402 | 4.9581 |
| (0.375, 0.333, 0.25) | 0.8549 | 1.2187 | 1.2848 | 4.6268 | 4.7358 | 4.9148 |
| (0.25, 0.417, −0.375) | 0.7584 | 1.2400 | 1.2847 | 4.7179 | 4.8301 | 4.9639 |
| (0.438, 0.083, 0.125) | 1.0066 | 1.0642 | 1.1353 | 4.3128 | 4.4538 | 4.5790 |
| (0.438, 0.083, −0.25) | 1.0053 | 1.0636 | 1.1409 | 4.3130 | 4.4486 | 4.5673 |
| (0.438, −0.083, 0) | 1.0199 | 1.0670 | 1.1328 | 4.3131 | 4.4531 | 4.5663 |
| (0.438, −0.083, −0.125) | 1.0201 | 1.0659 | 1.1336 | 4.3132 | 4.4521 | 4.5649 |
| (0.438, 0.083, 0) | 1.0049 | 1.0637 | 1.1383 | 4.3134 | 4.4517 | 4.5606 |
| (0.438, 0.083, −0.125) | 1.0049 | 1.0634 | 1.1406 | 4.3135 | 4.4494 | 4.5560 |
| (0.5, 0.042, 0.5) | 1.0301 | 1.0947 | 1.1045 | 4.3139 | 4.3347 | 4.6740 |
| (0.5, 0.042, −0.438) | 1.0294 | 1.0948 | 1.1052 | 4.3139 | 4.3347 | 4.6692 |
| (0.5, 0.042, 0.438) | 1.0318 | 1.0947 | 1.1042 | 4.3141 | 4.3348 | 4.6728 |
| (0.5, 0.042, −0.375) | 1.0297 | 1.0949 | 1.1061 | 4.3143 | 4.3346 | 4.6597 |
| (0.25, 0.417, 0.25) | 0.7492 | 1.2419 | 1.2831 | 4.7545 | 4.8505 | 4.9588 |
| (0.5, 0.042, 0.375) | 1.0334 | 1.0948 | 1.1044 | 4.3146 | 4.3347 | 4.6663 |
| (0.25, 0.417, −0.25) | 0.7594 | 1.2395 | 1.2828 | 4.7167 | 4.8350 | 4.9663 |
| (0.5, 0.042, −0.312) | 1.0299 | 1.0952 | 1.1071 | 4.3148 | 4.3345 | 4.6474 |
| (0.5, 0.042, 0.312) | 1.0344 | 1.0950 | 1.1049 | 4.3152 | 4.3347 | 4.6560 |
| (0.5, 0.042, −0.25) | 1.0297 | 1.0955 | 1.1081 | 4.3155 | 4.3344 | 4.6346 |
| (0.5, 0.042, 0.25) | 1.0346 | 1.0954 | 1.1057 | 4.3159 | 4.3346 | 4.6440 |
| (0.5, 0.042, −0.188) | 1.0290 | 1.0959 | 1.1088 | 4.3162 | 4.3343 | 4.6232 |
| (0.25, 0.417, 0.125) | 0.7500 | 1.2414 | 1.2811 | 4.7529 | 4.8539 | 4.9625 |
| (0.25, 0.417, −0.125) | 0.7576 | 1.2397 | 1.2809 | 4.7267 | 4.8427 | 4.9671 |
| (0.5, 0.042, 0.188) | 1.0338 | 1.0958 | 1.1066 | 4.3167 | 4.3345 | 4.6321 |
| (0.469, −0.083, 0.438) | 1.0206 | 1.0904 | 1.1259 | 4.3168 | 4.3971 | 4.6492 |
| (0.469, −0.083, 0.375) | 1.0202 | 1.0914 | 1.1258 | 4.3169 | 4.3972 | 4.6463 |
| (0.5, 0.042, −0.125) | 1.0283 | 1.0963 | 1.1092 | 4.3169 | 4.3342 | 4.6149 |
| (0.469, −0.083, 0.5) | 1.0216 | 1.0895 | 1.1263 | 4.3170 | 4.3969 | 4.6479 |
| (0.25, 0.417, 0) | 0.7537 | 1.2405 | 1.2802 | 4.7417 | 4.8501 | 4.9658 |
| (0.469, −0.083, 0.312) | 1.0203 | 1.0925 | 1.1259 | 4.3173 | 4.3972 | 4.6397 |
| (0.5, 0.042, 0.125) | 1.0323 | 1.0962 | 1.1074 | 4.3173 | 4.3344 | 4.6218 |
| (0.5, 0.042, −0.062) | 1.0281 | 1.0965 | 1.1092 | 4.3174 | 4.3342 | 4.6104 |
| (0.469, −0.083, −0.438) | 1.0230 | 1.0888 | 1.1268 | 4.3175 | 4.3966 | 4.6428 |

BoltzTraP2 returned 1.3164 eV for the valence band's top and 4.2811 eV for the conduction band's bottom. Their difference is a gap of 2.965 eV, against 3.011 eV in the run that relaxed the cell, which had rVV10 and other settings. A semilocal gap is too narrow, and a hybrid functional widens it by mixing in exact exchange. In separate runs in our DFT code, the dielectric-dependent hybrid of r²SCAN made this state's gap 1.652 eV wider than r²SCAN did, so for transport the two sides were moved that much further apart. That matters only for carriers that heat excites across it, and leaves the masses as they are.

A series can swing between its points, so 40 further k-points beside the edges were calculated and kept out of the fit:

| k | V1 calculated | V1 fitted | C1 calculated | C1 fitted |
| --- | --- | --- | --- | --- |
| (0.384, −0.005, 0.261) | 1.0520 | 1.0504 | 4.3234 | 4.3229 |
| (0.381, 0.026, 0.222) | 1.0689 | 1.0593 | 4.3296 | 4.3299 |
| (0.351, 0.016, 0.321) | 1.0419 | 1.0380 | 4.3754 | 4.3786 |
| (0.331, 0.068, 0.193) | 1.0813 | 1.0785 | 4.4278 | 4.4200 |
| (0.384, −0.005, −0.489) | 1.0525 | 1.0527 | 4.3224 | 4.3221 |
| (0.381, 0.026, 0.472) | 1.0719 | 1.0616 | 4.3280 | 4.3280 |
| (0.351, 0.016, −0.429) | 1.0494 | 1.0446 | 4.3762 | 4.3742 |
| (0.331, 0.068, 0.443) | 1.0848 | 1.0822 | 4.4269 | 4.4212 |
| (0.384, 0.329, −0.239) | 1.2843 | 1.2828 | 4.6104 | 4.6149 |
| (0.381, 0.359, −0.278) | 1.2942 | 1.2947 | 4.6501 | 4.6493 |
| (0.351, 0.349, −0.179) | 1.2979 | 1.3000 | 4.6361 | 4.6273 |
| (0.331, 0.401, −0.307) | 1.3132 | 1.3143 | 4.6932 | 4.6902 |
| (0.384, 0.495, 0.011) | 1.2949 | 1.2943 | 4.7994 | 4.8005 |
| (0.381, −0.474, −0.028) | 1.2913 | 1.2941 | 4.7923 | 4.7923 |
| (0.351, −0.484, 0.071) | 1.3050 | 1.3063 | 4.7996 | 4.7991 |
| (0.331, −0.432, −0.057) | 1.3075 | 1.3073 | 4.7469 | 4.7499 |
| (0.384, 0.495, 0.261) | 1.2967 | 1.2964 | 4.8084 | 4.8087 |
| (0.381, −0.474, 0.222) | 1.2962 | 1.2965 | 4.7950 | 4.7997 |
| (0.351, −0.484, 0.321) | 1.3076 | 1.3084 | 4.7902 | 4.7965 |
| (0.331, −0.432, 0.193) | 1.3087 | 1.3083 | 4.7474 | 4.7520 |
| (0.384, 0.495, −0.489) | 1.2981 | 1.2978 | 4.7940 | 4.7924 |
| (0.381, −0.474, 0.472) | 1.2970 | 1.2976 | 4.7762 | 4.7838 |
| (0.351, −0.484, −0.429) | 1.3072 | 1.3088 | 4.7711 | 4.7766 |
| (0.331, −0.432, 0.443) | 1.3074 | 1.3074 | 4.7255 | 4.7304 |
| (0.384, 0.495, −0.239) | 1.2966 | 1.2963 | 4.7865 | 4.7867 |
| (0.381, −0.474, −0.278) | 1.2941 | 1.2960 | 4.7751 | 4.7785 |
| (0.351, −0.484, −0.179) | 1.3045 | 1.3066 | 4.7815 | 4.7826 |
| (0.331, −0.432, −0.307) | 1.3065 | 1.3068 | 4.7252 | 4.7291 |
| (−0.491, −0.005, 0.011) | 1.1039 | 1.1036 | 4.3059 | 4.3076 |
| (−0.493, 0.026, −0.028) | 1.1050 | 1.1053 | 4.3102 | 4.3115 |
| (0.476, 0.016, 0.071) | 1.1055 | 1.1050 | 4.2961 | 4.2977 |
| (0.456, 0.068, −0.057) | 1.1297 | 1.1302 | 4.3062 | 4.3042 |
| (−0.491, −0.005, 0.261) | 1.1018 | 1.1016 | 4.3048 | 4.3059 |
| (−0.493, 0.026, 0.222) | 1.1032 | 1.1032 | 4.3096 | 4.3104 |
| (0.476, 0.016, 0.321) | 1.1019 | 1.1015 | 4.2940 | 4.2954 |
| (0.456, 0.068, 0.193) | 1.1244 | 1.1249 | 4.3050 | 4.3031 |
| (−0.491, −0.005, −0.489) | 1.0993 | 1.0990 | 4.3026 | 4.3038 |
| (−0.493, 0.026, 0.472) | 1.1010 | 1.1010 | 4.3069 | 4.3079 |
| (0.476, 0.016, −0.429) | 1.1025 | 1.1021 | 4.2944 | 4.2957 |
| (0.456, 0.068, 0.443) | 1.1244 | 1.1250 | 4.3041 | 4.3025 |

Over all the bands, weighted by how near each level is to its edge, the root mean square miss is 2.0 meV. The series overshoots the calculated edges by 2 meV at most.

### Valleys and band edges

A valley is a minimum of a band's distance from the gap. Minima with a barrier of under 15 meV between them count as one valley, which is placed at a point of symmetry if it holds one, and its depth is that of its lowest point. These lie within 0.3 eV of their edge. Copies are those that symmetry makes, less any that are joined in that way, and more copies or bands hold more carriers at the same energy.

| Carriers | k | Depth (eV) | Copies | Bands |
| --- | --- | --- | --- | --- |
| holes | (0.333, 0.438, −0.444) | 0.000 | 2 | 1 |
| holes | (0.333, 0.5, 0.278) | 0.012 | 2 | 1 |
| holes | (0, 0, 0.5) | 0.059 | 1 | 1 |
| holes | (0, 0, 0) | 0.114 | 1 | 1 |
| holes | (0, 0, 0) | 0.286 | 1 | 1 |
| holes | (0.5, 0, 0.5) | 0.289 | 1 | 1 |
| electrons | (0.45, 0, 0.444) | 0.000 | 2 | 1 |
| electrons | (0.5, 0, 0) | 0.045 | 1 | 1 |
| electrons | (−0.183, 0, 0.25) | 0.063 | 2 | 1 |
| electrons | (0.417, 0, −0.083) | 0.255 | 2 | 1 |

The highest valence band is 0.37 eV wide among the calculated points, and the lowest conduction band 0.58 eV.

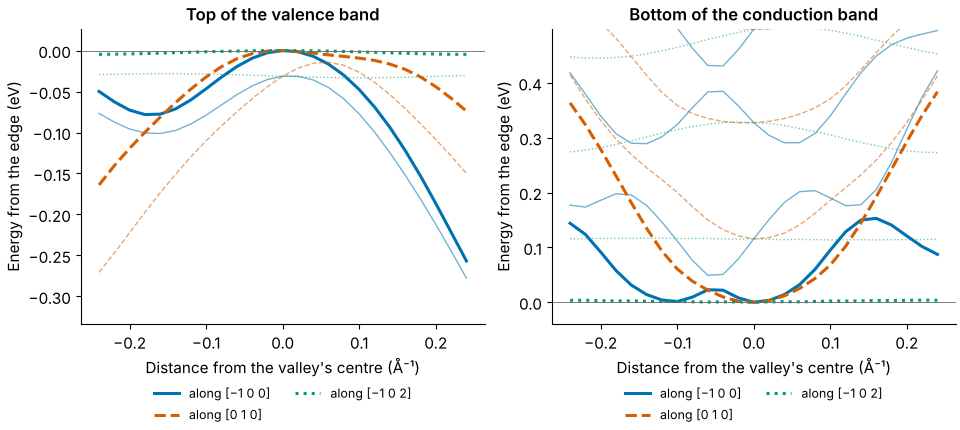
The interpolated bands of Se4Si3Cl4 (S2) near each edge, in r²SCAN, along the three principal axes of that side's conductivity. Thick lines are the band at the edge, and thin ones any of the next three that come into view. The two panels have their own scales.

The band at the holes' edge, in eV from that edge, through k = (0.333, 0.438, −0.444):

| Distance (Å⁻¹) | Along [−1 0 0] | Along [0 1 0] | Along [−1 0 2] |
| --- | --- | --- | --- |
| −0.24 | −0.0499 | −0.1640 | −0.0047 |
| −0.22 | −0.0626 | −0.1404 | −0.0044 |
| −0.20 | −0.0727 | −0.1193 | −0.0041 |
| −0.18 | −0.0781 | −0.0997 | −0.0037 |
| −0.16 | −0.0776 | −0.0812 | −0.0032 |
| −0.14 | −0.0712 | −0.0635 | −0.0026 |
| −0.12 | −0.0602 | −0.0470 | −0.0021 |
| −0.10 | −0.0466 | −0.0322 | −0.0015 |
| −0.08 | −0.0324 | −0.0197 | −0.0010 |
| −0.06 | −0.0196 | −0.0101 | −0.0006 |
| −0.04 | −0.0094 | −0.0038 | −0.0003 |
| −0.02 | −0.0027 | −0.0006 | −0.0001 |
| 0.00 | 0.0000 | 0.0000 | 0.0000 |
| 0.02 | −0.0015 | −0.0013 | −0.0001 |
| 0.04 | −0.0071 | −0.0032 | −0.0003 |
| 0.06 | −0.0167 | −0.0053 | −0.0007 |
| 0.08 | −0.0302 | −0.0072 | −0.0011 |
| 0.10 | −0.0477 | −0.0093 | −0.0017 |
| 0.12 | −0.0689 | −0.0121 | −0.0022 |
| 0.14 | −0.0937 | −0.0165 | −0.0028 |
| 0.16 | −0.1219 | −0.0230 | −0.0034 |
| 0.18 | −0.1530 | −0.0322 | −0.0039 |
| 0.20 | −0.1866 | −0.0441 | −0.0043 |
| 0.22 | −0.2216 | −0.0582 | −0.0046 |
| 0.24 | −0.2567 | −0.0739 | −0.0047 |

Its rise is its mean move away from the gap at ±0.04 Å⁻¹, and a parabola has m/mₑ = 3.81 eV Å² × k² over that rise. These masses are the fitted series' at this one point, and the next section's average over all the warm carriers. A rise that is smaller than the fit's miss of 2.0 meV gives only a rough one.

| Along | Rise (meV) | Mass (mₑ) |
| --- | --- | --- |
| [−1 0 0] | 8.25 | 0.74 |
| [0 1 0] | 3.50 | 1.7 |
| [−1 0 2] | 0.30 | 20 |

The band at the electrons' edge, in eV from that edge, through k = (0.45, 0, 0.444):

| Distance (Å⁻¹) | Along [−1 0 0] | Along [0 1 0] | Along [−1 0 2] |
| --- | --- | --- | --- |
| −0.24 | 0.1440 | 0.3636 | 0.0034 |
| −0.22 | 0.1238 | 0.3239 | 0.0035 |
| −0.20 | 0.0915 | 0.2789 | 0.0027 |
| −0.18 | 0.0578 | 0.2306 | 0.0024 |
| −0.16 | 0.0313 | 0.1816 | 0.0025 |
| −0.14 | 0.0140 | 0.1348 | 0.0017 |
| −0.12 | 0.0040 | 0.0934 | 0.0012 |
| −0.10 | 0.0012 | 0.0607 | 0.0015 |
| −0.08 | 0.0094 | 0.0382 | 0.0008 |
| −0.06 | 0.0227 | 0.0220 | 0.0002 |
| −0.04 | 0.0219 | 0.0095 | 0.0007 |
| −0.02 | 0.0079 | 0.0019 | 0.0005 |
| 0.00 | 0.0000 | 0.0000 | 0.0000 |
| 0.02 | 0.0033 | 0.0030 | 0.0006 |
| 0.04 | 0.0139 | 0.0116 | 0.0010 |
| 0.06 | 0.0321 | 0.0252 | 0.0007 |
| 0.08 | 0.0599 | 0.0432 | 0.0014 |
| 0.10 | 0.0950 | 0.0679 | 0.0021 |
| 0.12 | 0.1285 | 0.1020 | 0.0020 |
| 0.14 | 0.1498 | 0.1445 | 0.0025 |
| 0.16 | 0.1530 | 0.1922 | 0.0032 |
| 0.18 | 0.1407 | 0.2426 | 0.0031 |
| 0.20 | 0.1209 | 0.2931 | 0.0033 |
| 0.22 | 0.1015 | 0.3410 | 0.0038 |
| 0.24 | 0.0873 | 0.3839 | 0.0035 |

Its rises and masses are found in the same way. A rise that is smaller than the fit's miss gives only a rough mass.

| Along | Rise (meV) | Mass (mₑ) |
| --- | --- | --- |
| [−1 0 0] | 17.90 | 0.34 |
| [0 1 0] | 10.55 | 0.58 |
| [−1 0 2] | 0.85 | 7.2 |

### Effective masses

The mass that counts for conduction averages over every valley and band that the carriers occupy. With one time τ between collisions, σ = ne²τ/m, so the calculated σ/τ and n give the tensor 1/m without any knowledge of τ.

For holes at 300 K, BoltzTraP2 returned these densities and conductivities, with σ/τ in 10¹⁶ S/(m s):

| Fermi level into the band (eV) | Holes per cm³ | xx | xy | xz | yy | yz | zz |
| --- | --- | --- | --- | --- | --- | --- | --- |
| −0.260 | 1.42×10¹⁶ | 0.0401 | −0.0007 | −0.0001 | 0.0268 | 0.0000 | 0.0001 |
| −0.240 | 3.07×10¹⁶ | 0.0869 | −0.0016 | −0.0003 | 0.0580 | 0.0001 | 0.0001 |
| −0.220 | 6.66×10¹⁶ | 0.1884 | −0.0034 | −0.0007 | 0.1257 | 0.0002 | 0.0003 |
| −0.200 | 1.44×10¹⁷ | 0.4084 | −0.0074 | −0.0014 | 0.2725 | 0.0004 | 0.0007 |
| −0.180 | 3.13×10¹⁷ | 0.8850 | −0.0161 | −0.0031 | 0.5905 | 0.0008 | 0.0015 |
| −0.160 | 6.77×10¹⁷ | 1.9173 | −0.0349 | −0.0067 | 1.2795 | 0.0018 | 0.0033 |
| −0.140 | 1.47×10¹⁸ | 4.1513 | −0.0757 | −0.0145 | 2.7710 | 0.0038 | 0.0071 |
| −0.120 | 3.17×10¹⁸ | 8.9765 | −0.1639 | −0.0314 | 5.9948 | 0.0082 | 0.0152 |
| −0.100 | 6.85×10¹⁸ | 19.3551 | −0.3547 | −0.0676 | 12.9399 | 0.0177 | 0.0328 |
| −0.080 | 1.47×10¹⁹ | 41.4824 | −0.7658 | −0.1448 | 27.7967 | 0.0378 | 0.0699 |
| −0.060 | 3.12×10¹⁹ | 87.7956 | −1.6457 | −0.3059 | 59.1122 | 0.0792 | 0.1463 |
| −0.040 | 6.50×10¹⁹ | 181.2040 | −3.5001 | −0.6293 | 123.1830 | 0.1606 | 0.2959 |

Between those rows, the 1.0×10¹⁷ holes per cm³ of a net doping of 10¹⁷ have this σ/τ, in the same unit:

```
    0.2831    -0.0052    -0.0010
   -0.0052     0.1889     0.0003
   -0.0010     0.0003     0.0005
```

Dividing by ne²/mₑ = 0.2818, also in that unit, gives 1/m in 1/mₑ:

```
    1.005    -0.018    -0.004
   -0.018     0.670     0.001
   -0.004     0.001     0.002
```

Its principal masses are 0.99 along [1 0 0], 1.5 along [0 1 0] and over 30 along [−1 0 2]. The conductivity mass of grains side by side is their harmonic mean, 1.79 mₑ. The Fermi level lies 0.209 eV from the edge, inside the gap, where one parabolic band of free electrons would hold 7.59×10¹⁵ per cm³. The density-of-states mass is therefore (1.00×10¹⁷/7.59×10¹⁵)^(2/3) = 5.58 mₑ.

With four different tenths of the k-points left out of the fit, though never the two at the edges, the conductivity mass is 1.802, 1.801, 1.794 and 1.789. Its largest change, 0.013 mₑ, is taken as the error from the sampling.

For electrons at 300 K, BoltzTraP2 returned these densities and conductivities, with σ/τ in 10¹⁶ S/(m s):

| Fermi level into the band (eV) | Electrons per cm³ | xx | xy | xz | yy | yz | zz |
| --- | --- | --- | --- | --- | --- | --- | --- |
| −0.230 | 1.24×10¹⁶ | 0.0652 | −0.0004 | −0.0002 | 0.0531 | 0.0000 | 0.0003 |
| −0.210 | 2.68×10¹⁶ | 0.1413 | −0.0008 | −0.0005 | 0.1152 | 0.0000 | 0.0006 |
| −0.190 | 5.81×10¹⁶ | 0.3062 | −0.0017 | −0.0011 | 0.2496 | 0.0001 | 0.0012 |
| −0.170 | 1.26×10¹⁷ | 0.6635 | −0.0036 | −0.0023 | 0.5410 | 0.0001 | 0.0027 |
| −0.150 | 2.73×10¹⁷ | 1.4371 | −0.0079 | −0.0050 | 1.1719 | 0.0003 | 0.0057 |
| −0.130 | 5.90×10¹⁷ | 3.1094 | −0.0170 | −0.0109 | 2.5367 | 0.0006 | 0.0124 |
| −0.110 | 1.28×10¹⁸ | 6.7140 | −0.0367 | −0.0235 | 5.4819 | 0.0013 | 0.0269 |
| −0.090 | 2.75×10¹⁸ | 14.4331 | −0.0790 | −0.0506 | 11.8058 | 0.0028 | 0.0579 |
| −0.070 | 5.88×10¹⁸ | 30.7394 | −0.1680 | −0.1078 | 25.2400 | 0.0059 | 0.1239 |
| −0.050 | 1.24×10¹⁹ | 64.2438 | −0.3503 | −0.2256 | 53.1665 | 0.0119 | 0.2618 |
| −0.030 | 2.55×10¹⁹ | 129.5560 | −0.7008 | −0.4566 | 108.8730 | 0.0219 | 0.5405 |
| −0.010 | 5.03×10¹⁹ | 246.1210 | −1.2962 | −0.8732 | 212.5380 | 0.0342 | 1.0784 |
| +0.010 | 9.30×10¹⁹ | 430.4410 | −2.0939 | −1.5449 | 387.7930 | 0.0380 | 2.0686 |

Between those rows, the 1.0×10¹⁷ electrons per cm³ of a net doping of 10¹⁷ have this σ/τ, in the same unit:

```
    0.5273    -0.0029    -0.0018
   -0.0029     0.4299     0.0001
   -0.0018     0.0001     0.0021
```

Dividing by ne²/mₑ = 0.2818, also in that unit, gives 1/m in 1/mₑ:

```
    1.871    -0.010    -0.007
   -0.010     1.526     0.000
   -0.007     0.000     0.007
```

Its principal masses are 0.53 along [1 0 0], 0.66 along [0 1 0] and over 30 along [−1 0 2]. The conductivity mass of grains side by side is their harmonic mean, 0.881 mₑ. The Fermi level lies 0.176 eV from the edge, inside the gap, where one parabolic band of free electrons would hold 2.78×10¹⁶ per cm³. The density-of-states mass is therefore (1.00×10¹⁷/2.78×10¹⁶)^(2/3) = 2.35 mₑ.

With four different tenths of the k-points left out of the fit, though never the two at the edges, the conductivity mass is 0.8620, 0.8653, 0.8608 and 0.8731. Its largest change, 0.020 mₑ, is taken as the error from the sampling. BoltzTraP2's four fits and sums, for both carriers, took 26 s on 4 CPUs (Intel Xeon).

Hotter carriers reach further from the edge, where a band is no longer a parabola and other valleys begin:

| Carriers | T (K) | Lightest | Middle | Heaviest | Conductivity mass | Density-of-states mass |
| --- | --- | --- | --- | --- | --- | --- |
| holes | 300 | 0.994 | 1.49 | over 30 | 1.79 | 5.58 |
| holes | 600 | 1.33 | 1.68 | over 30 | 2.23 | 5.12 |
| holes | 900 | 1.64 | 1.98 | over 30 | 2.69 | 4.77 |
| electrons | 300 | 0.534 | 0.656 | over 30 | 0.881 | 2.35 |
| electrons | 600 | 0.755 | 0.887 | over 30 | 1.22 | 2.48 |
| electrons | 900 | 0.828 | 1.21 | over 30 | 1.47 | 2.49 |

### The undoped crystal

A band holds carriers as N = 2(m kT/2πħ²)^(3/2) levels at its edge would, with m the density-of-states mass above. Heat then excites nᵢ = √(N_c N_v) exp(−E_g/2kT) of each kind. The gap is 2.965 + 1.652 = 4.617 eV, with the correction from the dielectric-dependent hybrid of r²SCAN, and is kept at its value for atoms at rest. Hybrids differ in how much exact exchange they mix in, and so in the gap. In the calculation of this polymorph's optics, HSE06 widens it by 3.602 − 2.994 = 0.608 eV. That would multiply nᵢ at 300 K by exp((1.652 − 0.608) eV/2kT), which is about 5.9×10⁸, and shows how uncertain nᵢ is.

| T (K) | N_c (per cm³) | N_v (per cm³) | E_g/2kT | nᵢ (per cm³) | Fermi level above the valence top (eV) |
| --- | --- | --- | --- | --- | --- |
| 300 | 9.03×10¹⁹ | 3.30×10²⁰ | 89.29 | 2.88×10⁻¹⁹ | 2.325 |
| 600 | 2.78×10²⁰ | 8.22×10²⁰ | 44.64 | 19.5 | 2.336 |
| 900 | 5.14×10²⁰ | 1.36×10²¹ | 29.76 | 9.91×10⁷ | 2.346 |

### The Hall effect

With one kind of carrier alone, a Hall measurement gives n/r in place of the carriers' density n. With one time between collisions, the factor r is 1 for a single parabolic band, and departs from it where bands are warped or where light and heavy carriers conduct together. The sums were taken on a mesh of 81×63×45. For each carrier, S is the sum of v²(−∂f/∂E) along an axis, in 1/mₑ, and A is that of the slopes times the band's curvature in the plane of two axes, in 1/mₑ². For a field along axis 3, r₃ = A₁₂/(S₁S₂), and likewise for the others. None is given where the carriers would have to move along an axis with a mass over 3, since they would hop. A time that changes with energy would raise r. The fit and these sums took 15 s on 16 CPUs (AMD EPYC).

For holes, axes 1, 2 and 3 lie along [−1 0 0], [0 1 0] and [−1 0 2].

| T (K) | Per cm³ | S₁ | S₂ | S₃ | A₂₃ | A₁₃ | A₁₂ | r₃ |
| --- | --- | --- | --- | --- | --- | --- | --- | --- |
| 300 | 10¹⁷ | 1.006 | 0.6694 | 0.001695 | 8.779×10⁻⁴ | 0.001228 | 0.6079 | 0.90 |
| 300 | 10¹⁹ | 1.003 | 0.6697 | 0.001680 | 8.669×10⁻⁴ | 0.001203 | 0.6063 | 0.90 |
| 300 | 10²⁰ | 0.9820 | 0.6721 | 0.001559 | 7.750×10⁻⁴ | 0.001005 | 0.5906 | 0.89 |
| 600 | 10¹⁷ | 0.7514 | 0.5953 | 0.001206 | 4.513×10⁻⁴ | 2.403×10⁻⁴ | 0.2937 | 0.66 |
| 600 | 10¹⁹ | 0.7501 | 0.5949 | 0.001204 | 4.492×10⁻⁴ | 2.355×10⁻⁴ | 0.2922 | 0.65 |
| 600 | 10²⁰ | 0.7391 | 0.5916 | 0.001184 | 4.315×10⁻⁴ | 1.942×10⁻⁴ | 0.2783 | 0.64 |
| 900 | 10¹⁷ | 0.6089 | 0.5058 | 0.001067 | 3.453×10⁻⁴ | −7.617×10⁻⁵ | 0.1358 | 0.44 |
| 900 | 10¹⁹ | 0.6081 | 0.5054 | 0.001066 | 3.446×10⁻⁴ | −7.810×10⁻⁵ | 0.1349 | 0.44 |
| 900 | 10²⁰ | 0.6014 | 0.5017 | 0.001059 | 3.386×10⁻⁴ | −9.523×10⁻⁵ | 0.1269 | 0.42 |

For electrons, axes 1, 2 and 3 lie along [−1 0 0], [0 1 0] and [−1 0 2].

| T (K) | Per cm³ | S₁ | S₂ | S₃ | A₂₃ | A₁₃ | A₁₂ | r₃ |
| --- | --- | --- | --- | --- | --- | --- | --- | --- |
| 300 | 10¹⁷ | 1.872 | 1.526 | 0.007453 | 0.008419 | 0.004291 | 2.986 | 1.05 |
| 300 | 10¹⁹ | 1.844 | 1.521 | 0.007457 | 0.008335 | 0.003759 | 2.938 | 1.05 |
| 300 | 10²⁰ | 1.629 | 1.476 | 0.007926 | 0.008218 | −2.494×10⁻⁵ | 2.598 | 1.08 |
| 600 | 10¹⁷ | 1.128 | 1.324 | 0.009312 | 0.007665 | −0.005971 | 1.798 | 1.20 |
| 600 | 10¹⁹ | 1.120 | 1.322 | 0.009333 | 0.007657 | −0.006089 | 1.785 | 1.21 |
| 600 | 10²⁰ | 1.047 | 1.302 | 0.009518 | 0.007583 | −0.007043 | 1.669 | 1.22 |
| 900 | 10¹⁷ | 0.8294 | 1.207 | 0.009410 | 0.006178 | −0.006177 | 1.265 | 1.26 |
| 900 | 10¹⁹ | 0.8256 | 1.206 | 0.009414 | 0.006165 | −0.006197 | 1.258 | 1.26 |
| 900 | 10²⁰ | 0.7925 | 1.194 | 0.009445 | 0.006044 | −0.006338 | 1.201 | 1.27 |

### Limits

A mass's error bar is its largest change when a tenth of the k-points is left out of the fit. That covers the sampling alone, and not the functional or the model. Along [−1 0 2] the holes' mass is over 3, so their motion that way would be by hopping, and band transport's values along it aren't to be believed. Along [−1 0 2] the electrons' mass is over 3, so their motion that way would be by hopping, and band transport's values along it aren't to be believed. Two of the holes' bands meet within 0.1 eV of the edge. The series rounds such a crossing, which can move the mass by more than its error bar. Spin–orbit coupling is left out of S2, though heavy elements make up much of a band edge in the run that relaxed the cell, so that side's mass is uncertain. No Boltzmann mobility is given. It would need the static permittivity and the elastic constants of this cell from DFT. Whether the crystal can be doped is a question for its defects.

## Thermoelectric transport in Se4Si3Cl4 (S2)

The bands are VASP's, in r²SCAN, with a Hubbard U where the polymorph has one.

The values are those of state S2, which stands for the polymorph. The bands, and any rates of scattering, are those of the calculation of the carriers.

### From the bands alone

The Seebeck coefficient S is the mean entropy that a carrier takes with it, over its charge. It depends on how the time between collisions changes with energy, and not on its size, so with few carriers, all of one kind, the bands nearly settle it. Rigid bands are filled to each doping. Two simple models show how much it hangs on the scattering: one time for all carriers, and a rate in proportion to the density of states, as sound waves give. σ/τ is the conductivity for each second of that one time. A mean S is tr(σS)/tr σ, in which each direction counts by its conductivity, so off-diagonal terms can put it outside the three entries shown. The second model's rate can turn the sign of S, which is that model's doing and no prediction. Where heat excites about as many carriers as the doping gives, electrons and holes cancel in S, which then hangs on the gap and on the ratio of their times.

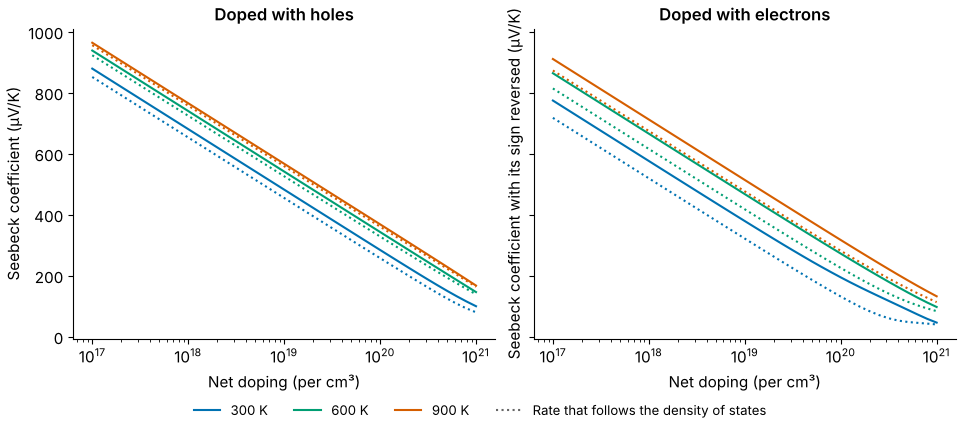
The Seebeck coefficient of Se4Si3Cl4 (S2) from its bands alone, for grains side by side. Solid lines give every carrier the same time between collisions, and dotted ones a rate of scattering in proportion to the density of states.

With holes, BoltzTraP2's sums give the following, with S in μV/K:

| T (K) | Net doping per cm³ | Fermi level into the band (eV) | S xx | S yy | S zz | Mean S | Mean S in the second model | σ/τ (S/(m s)) |
| --- | --- | --- | --- | --- | --- | --- | --- | --- |
| 300 | 10¹⁷ | −0.209 | +868 | +895 | +842 | +879 | +852 | 1.57×10¹⁵ |
| 300 | 3×10¹⁷ | −0.181 | +774 | +801 | +748 | +784 | +757 | 4.72×10¹⁵ |
| 300 | 10¹⁸ | −0.150 | +670 | +697 | +644 | +681 | +653 | 1.57×10¹⁶ |
| 300 | 3×10¹⁸ | −0.121 | +575 | +602 | +550 | +586 | +559 | 4.72×10¹⁶ |
| 300 | 10¹⁹ | −0.090 | +472 | +498 | +446 | +482 | +455 | 1.57×10¹⁷ |
| 300 | 3×10¹⁹ | −0.061 | +377 | +404 | +353 | +388 | +360 | 4.71×10¹⁷ |
| 300 | 10²⁰ | −0.028 | +274 | +300 | +255 | +284 | +258 | 1.55×10¹⁸ |
| 300 | 3×10²⁰ | +0.007 | +181 | +206 | +175 | +191 | +165 | 4.53×10¹⁸ |
| 300 | 10²¹ | +0.060 | +91 | +110 | +112 | +100 | +80 | 1.32×10¹⁹ |
| 600 | 10¹⁷ | −0.466 | +932 | +947 | +942 | +938 | +923 | 1.27×10¹⁵ |
| 600 | 3×10¹⁷ | −0.409 | +837 | +852 | +847 | +844 | +828 | 3.80×10¹⁵ |
| 600 | 10¹⁸ | −0.347 | +733 | +749 | +744 | +740 | +724 | 1.27×10¹⁶ |
| 600 | 3×10¹⁸ | −0.290 | +638 | +654 | +649 | +645 | +630 | 3.80×10¹⁶ |
| 600 | 10¹⁹ | −0.228 | +535 | +550 | +545 | +542 | +526 | 1.26×10¹⁷ |
| 600 | 3×10¹⁹ | −0.170 | +440 | +455 | +451 | +447 | +432 | 3.78×10¹⁷ |
| 600 | 10²⁰ | −0.106 | +337 | +351 | +349 | +343 | +328 | 1.25×10¹⁸ |
| 600 | 3×10²⁰ | −0.044 | +243 | +256 | +258 | +249 | +236 | 3.66×10¹⁸ |
| 600 | 10²¹ | +0.036 | +142 | +151 | +164 | +146 | +139 | 1.12×10¹⁹ |
| 900 | 10¹⁷ | −0.738 | +962 | +967 | +989 | +964 | +956 | 1.05×10¹⁵ |
| 900 | 3×10¹⁷ | −0.653 | +867 | +872 | +894 | +869 | +861 | 3.14×10¹⁵ |
| 900 | 10¹⁸ | −0.560 | +763 | +768 | +790 | +766 | +758 | 1.05×10¹⁶ |
| 900 | 3×10¹⁸ | −0.474 | +669 | +673 | +696 | +671 | +663 | 3.14×10¹⁶ |
| 900 | 10¹⁹ | −0.381 | +565 | +570 | +592 | +567 | +559 | 1.05×10¹⁷ |
| 900 | 3×10¹⁹ | −0.295 | +470 | +475 | +497 | +472 | +465 | 3.13×10¹⁷ |
| 900 | 10²⁰ | −0.200 | +366 | +371 | +394 | +368 | +361 | 1.04×10¹⁸ |
| 900 | 3×10²⁰ | −0.110 | +272 | +275 | +301 | +273 | +267 | 3.05×10¹⁸ |
| 900 | 10²¹ | +0.001 | +168 | +167 | +201 | +168 | +164 | 9.41×10¹⁸ |

With four different tenths of the k-points left out of the fit, the mean S at 300 K and 10¹⁹ holes per cm³ is +483.0, +482.6, +482.2 and +481.2.

With electrons, BoltzTraP2's sums give the following, with S in μV/K:

| T (K) | Net doping per cm³ | Fermi level into the band (eV) | S xx | S yy | S zz | Mean S | Mean S in the second model | σ/τ (S/(m s)) |
| --- | --- | --- | --- | --- | --- | --- | --- | --- |
| 300 | 10¹⁷ | −0.176 | −757 | −795 | −847 | −774 | −718 | 3.20×10¹⁵ |
| 300 | 3×10¹⁷ | −0.148 | −663 | −700 | −752 | −680 | −623 | 9.59×10¹⁵ |
| 300 | 10¹⁸ | −0.116 | −559 | −597 | −649 | −576 | −519 | 3.20×10¹⁶ |
| 300 | 3×10¹⁸ | −0.088 | −465 | −502 | −555 | −482 | −425 | 9.57×10¹⁶ |
| 300 | 10¹⁹ | −0.056 | −362 | −400 | −454 | −379 | −322 | 3.17×10¹⁷ |
| 300 | 3×10¹⁹ | −0.025 | −270 | −308 | −366 | −288 | −229 | 9.31×10¹⁷ |
| 300 | 10²⁰ | +0.013 | −176 | −214 | −278 | −194 | −132 | 2.92×10¹⁸ |
| 300 | 3×10²⁰ | +0.057 | −99 | −141 | −187 | −121 | −62 | 7.66×10¹⁸ |
| 300 | 10²¹ | +0.133 | −11 | −66 | −63 | −46 | −40 | 1.80×10¹⁹ |
| 600 | 10¹⁷ | −0.410 | −837 | −887 | −916 | −864 | −814 | 2.31×10¹⁵ |
| 600 | 3×10¹⁷ | −0.353 | −742 | −792 | −821 | −769 | −719 | 6.94×10¹⁵ |
| 600 | 10¹⁸ | −0.291 | −639 | −688 | −718 | −666 | −616 | 2.31×10¹⁶ |
| 600 | 3×10¹⁸ | −0.234 | −544 | −594 | −623 | −571 | −521 | 6.93×10¹⁶ |
| 600 | 10¹⁹ | −0.171 | −441 | −490 | −519 | −468 | −418 | 2.30×10¹⁷ |
| 600 | 3×10¹⁹ | −0.113 | −347 | −396 | −424 | −374 | −324 | 6.85×10¹⁷ |
| 600 | 10²⁰ | −0.047 | −245 | −294 | −320 | −272 | −225 | 2.22×10¹⁸ |
| 600 | 3×10²⁰ | +0.021 | −155 | −204 | −222 | −184 | −145 | 6.16×10¹⁸ |
| 600 | 10²¹ | +0.124 | −73 | −110 | −112 | −97 | −84 | 1.67×10¹⁹ |
| 900 | 10¹⁷ | −0.663 | −887 | −926 | −943 | −911 | −873 | 1.92×10¹⁵ |
| 900 | 3×10¹⁷ | −0.577 | −792 | −832 | −848 | −816 | −778 | 5.76×10¹⁵ |
| 900 | 10¹⁸ | −0.484 | −689 | −728 | −745 | −712 | −675 | 1.92×10¹⁶ |
| 900 | 3×10¹⁸ | −0.399 | −594 | −633 | −650 | −618 | −580 | 5.76×10¹⁶ |
| 900 | 10¹⁹ | −0.305 | −490 | −530 | −546 | −514 | −476 | 1.92×10¹⁷ |
| 900 | 3×10¹⁹ | −0.219 | −396 | −435 | −451 | −420 | −383 | 5.72×10¹⁷ |
| 900 | 10²⁰ | −0.122 | −294 | −332 | −347 | −317 | −282 | 1.87×10¹⁸ |
| 900 | 3×10²⁰ | −0.026 | −204 | −239 | −251 | −226 | −195 | 5.37×10¹⁸ |
| 900 | 10²¹ | +0.105 | −120 | −139 | −146 | −132 | −113 | 1.58×10¹⁹ |

With four different tenths of the k-points left out of the fit, the mean S at 300 K and 10¹⁹ electrons per cm³ is −377.1, −376.6, −374.5 and −378.2.

### Limits

The error bar on a Seebeck coefficient from the bands alone is its largest change when a tenth of the k-points is left out of the fit. That covers the sampling alone, and not the functional or the model. Along [−1 0 2] the holes' mass is over 3, so their motion that way would be by hopping, and band transport's values along it aren't to be believed. Along [−1 0 2] the electrons' mass is over 3, so their motion that way would be by hopping, and band transport's values along it aren't to be believed. Two of the holes' bands meet within 0.1 eV of the edge. The series rounds such a crossing, which can move the mass by more than its error bar. Spin–orbit coupling is left out of S2, though heavy elements make up much of a band edge in the run that relaxed the cell, so that side's mass is uncertain. No power factor is given. It would need the static permittivity and the elastic constants of this cell from DFT. The bands are taken as rigid, and as they are at 0 K. Whether the crystal can be doped so far, or survives these temperatures, isn't decided here.
